# Simulated properties of MnSnOF6, polymorph S9

The nominal charges in MnSnOF6 are Mn +4, Sn +4, O -2 and F -1. A structure search gave the polymorphs and their orderings their names. “The learned potential” is the interatomic potential of that search. Our DFT code, like VASP, is a plane-wave DFT code. r²SCAN+EpsX is a hybrid whose share of exact exchange is set by the crystal's calculated ε∞. These logs supplement a report on the compound, whose other calculations supply the inputs that aren't derived here.

## Magnetism of MnSnOF6, polymorph S9

These runs look for the magnetic ground state. They fix a Hubbard U, try several fillings of the open shells, and go on to compare spin orders where there are any to compare.

Starting structure, polymorph S9, as r²SCAN+rVV10 relaxed it
atoms  volume (Å³ an atom)
36     14.840

Our DFT code, linear response in r²SCAN+U, polymorph S9, in a first state, with U in = Mn 4.0 eV, cell repeated 1×1×1
Crystal: 36 atoms, lattice volume = 534.255 Å³
Mn (atom 28 and its equivalents): n₀ = 5.1325, χ₀ = -0.0286 eV⁻¹, χ = -0.0266 eV⁻¹, U = 2.597 eV

Mean energy of the shell's filled levels (eV), polymorph S9, and the U at which r²SCAN+U meets HSE06: U in + (HSE06 − at U in) / (at U in + 1 − at U in)
element  measured from                      HSE06  at U in  at U in + 1  U (eV)
Mn       the mean of the filled F p levels  2.905  1.276    0.749        0.91

Our DFT code, linear response in r²SCAN+U, polymorph S9, in the lowest state of an earlier search, with U in = Mn 0.91 eV, cell repeated 1×1×1
Crystal: 36 atoms, lattice volume = 534.255 Å³
Mn (atom 28 and its equivalents): n₀ = 5.1589, χ₀ = -0.0422 eV⁻¹, χ = -0.0369 eV⁻¹, U = 3.444 eV
Mn (atom 29 and its equivalents): n₀ = 5.1589, χ₀ = -0.0422 eV⁻¹, χ = -0.0369 eV⁻¹, U = 3.444 eV

Our DFT code, linear response in r²SCAN+U, polymorph S9, in the lowest state of an earlier search, with U in = Mn 3.44 eV, cell repeated 1×1×1
Crystal: 36 atoms, lattice volume = 534.255 Å³
Mn (atom 28 and its equivalents): n₀ = 5.1370, χ₀ = -0.0305 eV⁻¹, χ = -0.0282 eV⁻¹, U = 2.736 eV
Mn (atom 29 and its equivalents): n₀ = 5.1370, χ₀ = -0.0305 eV⁻¹, χ = -0.0282 eV⁻¹, U = 2.736 eV

Our DFT code, linear response in r²SCAN+U, polymorph S9, in the lowest state of the search below, with U in = Mn 2.74 eV, cell repeated 1×1×1
Crystal: 36 atoms, lattice volume = 534.255 Å³
Mn (atom 28 and its equivalents): n₀ = 5.1428, χ₀ = -0.0332 eV⁻¹, χ = -0.0303 eV⁻¹, U = 2.917 eV
Mn (atom 29 and its equivalents): n₀ = 5.1428, χ₀ = -0.0332 eV⁻¹, χ = -0.0303 eV⁻¹, U = 2.917 eV

U by element, polymorph S9. The U used comes from the state before the last search, as the mean over that element's sites, and the last column is how far it moves when recalculated in that search's lowest state
element  U used (eV)  from             change (eV)
Mn       2.74         linear response  0.18

Occupation-matrix control in r²SCAN+U, polymorph S9, Mn with 3 electrons: 12 of 12 starts converged, and the lowest 10 end within 1 meV an ion of each other
above lowest (eV an ion)  gap (eV)  moments (μB)
0.0000                    2.92      O |m| 0.56 to 0.56 Mn |m| 4.27 to 4.27

Our DFT code, U-ramping in r²SCAN+U, polymorph S9 (some columns)
ramp step   1: up U = 0.0000 eV  F+E_penalty+E_count = -61487.85692329 eV  (n_scf = 21, accepted)
ramp step   2: up U = 0.2500 eV  F+E_penalty+E_count = -61487.73510117 eV  (n_scf = 10, accepted)
ramp step   3: up U = 0.5000 eV  F+E_penalty+E_count = -61487.61569983 eV  (n_scf = 10, accepted)
ramp step   4: up U = 1.0000 eV  F+E_penalty+E_count = -61487.38382096 eV  (n_scf = 10, accepted)
ramp step   5: up U = 1.5000 eV  F+E_penalty+E_count = -61487.16065913 eV  (n_scf = 11, accepted)
ramp step   6: up U = 2.2500 eV  F+E_penalty+E_count = -61486.84105850 eV  (n_scf = 11, accepted)
ramp step   7: up U = 2.7400 eV  F+E_penalty+E_count = -61486.64138224 eV  (n_scf = 11, accepted)

The routes to the ground state at that U, polymorph S9. Each is named for its start, which the run is free to leave. The fillings tried have the nominal charge's count of electrons, or one within an electron of it. Where none of them beat the state that the search began with, an element's lowest filling is that state's
route                          E (eV)        gap (eV)  moments (μB)
lowest of all                  -61486.67574  2.931     O +0.56,+0.56,+0.56,+0.56 Mn -4.27,+4.27,-4.27,+4.27
each element's lowest filling  -61486.64138  2.917     O +0.56,+0.56,+0.56,+0.56 Mn +4.27,+4.27,+4.27,+4.27
Our code's search              -61486.67574  2.931     O +0.56,+0.56,+0.56,+0.56 Mn -4.27,+4.27,-4.27,+4.27
U-ramping                      -61486.64138  2.919     O +0.56,+0.56,+0.56,+0.56 Mn +4.27,+4.27,+4.27,+4.27

The state that goes on, after relaxation of the cell and atoms in r²SCAN+U+D4, polymorph S9
state      atoms  volume (Å³ an atom)  space group  E (eV)        gap (eV)  moments (μB)
filling 1  36     15.05                P4_2/nnm     -61488.47891  3.119     O +0.56,+0.56,+0.56,+0.56 Mn +4.30,+4.30,+4.30,+4.30

The primitive cell to which the supercells and wavevectors below refer, and its spins, polymorph S9
a =  -0.0007  -0.0004   8.1473  (Å; length 8.147)
b =   8.1536  -0.0003  -0.0007  (Å; length 8.154)
c =  -0.0003   8.1557  -0.0004  (Å; length 8.156)
element  fractional position   moment (μB)
O        0.5733 0.5001 0.5003  +0.56
O        0.0733 0.0003 0.0004  +0.56
Mn       0.2497 0.2502 0.2503  +4.30
Mn       0.7497 0.7502 0.2504  +4.30
Mn       0.2497 0.7502 0.7503  +4.30
Mn       0.7497 0.2501 0.7504  +4.30

Collinear spin orders in r²SCAN+U, polymorph S9, with each oxygen molecule as one spin at its centre: the lowest 10 of 10, each against parallel spins in its own supercell (rows of the matrix on the primitive cell)
supercell    spins         above parallel (meV a primitive cell)  gap (eV)
101/011/002  uudddddduuuu  -37.038                                3.18
101/011/002  uuuddddduuuu  -33.725                                3.16
101/011/002  uuuddddduuud  -33.013                                3.17
100/010/001  uuuddd        -30.302                                3.16
100/010/001  uuuudd        -29.564                                3.14
101/011/002  uuuuuddduddd  -21.981                                3.16
100/010/001  uudddd        -21.687                                3.17
101/011/002  uuuuuudduddd  -17.183                                3.15
100/010/002  uudddduddddd  -16.291                                3.15
101/011/002  uuuuuudddddd  -14.930                                3.16

The order that is called the lowest from here on, polymorph S9
uudddddduuuu in 101/011/002

Heisenberg fit, E = −Σ J s·s′ over pairs of unit spins within 7.0 Å, polymorph S9: 10 orders, rms energy 26.699 meV, rms miss of an order that is left out 0.583 meV
pair   distance (Å)  pairs a cell  J (meV)  error (meV)
Mn–Mn  5.76–5.77     24            -0.602   0.009
Mn–O   3.53–3.53     8             -1.369   0.017
Mn–O   6.76–6.76     24            0.004    0.006

Our DFT code, HSE06, polymorph S9, the lowest order, run in supercell 101/011/002
Crystal: 72 atoms, lattice volume = 1083.566 Å³
Magnetization: 0.0000 μB (308.0000 up, 308.0000 down)
Absolute magnetization: 47.8530 μB (∫|ρ↑−ρ↓|, with the PAW one-centre terms)
E sigma→0 (E₀):  -122754.249487 eV

Our DFT code, HSE06, polymorph S9, a rival (uuuddddduuuu in 101/011/002), run in supercell 101/011/002
Crystal: 72 atoms, lattice volume = 1083.566 Å³
Magnetization: 10.0000 μB (313.0000 up, 303.0000 down)
Absolute magnetization: 47.9010 μB (∫|ρ↑−ρ↓|, with the PAW one-centre terms)
E sigma→0 (E₀):  -122754.240711 eV

That rival above the lowest order, polymorph S9. It is the closest among the orders that fit one supercell with the lowest, kept their moments before the hybrid and differ from it in the fitted pairs' alignments. The hybrid's difference is rounded to a hundredth of a meV
functional  meV a primitive cell
r²SCAN+U    3.314
HSE06       4.390

Classical Monte Carlo on the fitted couplings, without anisotropy, polymorph S9. The order parameter m is the root of the spins' share in their strongest wavevector, and the other columns are the largest cell's. χ is from the net moment's mean square with nothing subtracted, so in a cell with a net moment it grows with the cell
T (K)  m, 384 spins  m, 1296 spins  m, 3072 spins  C (k_B a spin)  χ (μB/T a spin)  net moment / saturation  wavevector
2.4    0.865         0.857          0.854          1.16            0.061            0.004                    0.5 0.5 0.5
3.18   0.821         0.811          0.809          0.95            0.0624           0.005                    0.5 0.5 0.5
4.22   0.761         0.747          0.740          1.15            0.0679           0.006                    0.5 0.5 0.5
5.22   0.693         0.677          0.668          1.34            0.0673           0.006                    0.5 0.5 0.5
6.92   0.533         0.497          0.472          1.79            0.0656           0.007                    0.5 0.5 0.5
9.19   0.256         0.160          0.114          0.68            0.0642           0.008                    0.5 0.5 0.375
11.4   0.233         0.139          0.095          0.46            0.0641           0.009                    0.5 0.375 0.375
15.1   0.225         0.131          0.088          0.34            0.0627           0.010                    0.5 0.375 0.5

Peaks in that Monte Carlo, polymorph S9
spins  peak of m's variance (K)  maximum of smoothed C (K)  its height (k_B a spin)
384    7.79                      7.43                       1.68
1296   7.75                      6.92                       1.97
3072   7.62                      6.92                       1.63
peak of m's variance for 8 sets of couplings drawn from the fit's errors, each cooled through half as many temperatures, 384 spins (K): 7.73, 7.52, 7.61, 7.46, 7.77, 7.56, 7.84, 7.65
their standard deviation (K): 0.13
m at the lowest temperature (0.772 K), from the smallest cell to the largest: 0.953, 0.951, 0.950
the largest cell's strongest wavevector at the 35 temperatures below the peak: 0.5 0.5 0.5 at 35
its highest m there: 0.950

The lowest order after its own relaxation in r²SCAN+U+D4, polymorph S9. A supercell has its own k-mesh, so this energy doesn't compare with the primitive cell's
state         atoms  volume (Å³ an atom)  space group  E (eV)         gap (eV)  moments (μB)
lowest order  72     15.05                P4_2/nnm     -122977.03044  3.179     O +0.56,+0.56,+0.56,+0.56,-0.56,-0.56,-0.56,-0.56 Mn -4.30,-4.30,-4.30,-4.30,+4.30,+4.30,+4.30,+4.30



Our DFT code, the lowest of the runs with spin–orbit coupling, polymorph S9. Fully relativistic potentials give this energy a zero of its own
Magnetization: |M| = 0.0000 μB,  M = (+0.0000, -0.0000, -0.0000) μB
E sigma→0 (E₀):  -122880.369896 eV
--- Hubbard shell moments (per corrected site; Tr N in electrons; μ in μ_B) ---
  shell 0 (Mn): Tr N=5.1371  μ_S=(-4.7990, -0.0000, +0.0000)  μ_L=(-0.0001, -0.0000, -0.0000)  μ=(-4.7991, -0.0000, -0.0000)
  shell 1 (Mn): Tr N=5.1371  μ_S=(-4.7990, +0.0000, +0.0000)  μ_L=(-0.0001, +0.0000, -0.0000)  μ=(-4.7991, +0.0000, -0.0000)
  shell 2 (Mn): Tr N=5.1371  μ_S=(-4.7990, -0.0000, -0.0000)  μ_L=(-0.0001, -0.0000, +0.0000)  μ=(-4.7991, -0.0000, +0.0000)
  shell 3 (Mn): Tr N=5.1371  μ_S=(-4.7990, +0.0000, -0.0000)  μ_L=(-0.0001, +0.0000, +0.0000)  μ=(-4.7991, +0.0000, +0.0000)
  shell 4 (Mn): Tr N=5.1371  μ_S=(+4.7990, +0.0000, -0.0000)  μ_L=(+0.0001, +0.0000, +0.0000)  μ=(+4.7991, +0.0000, +0.0000)
  (the other shells' lines are left out)

Our DFT code, high-frequency dielectric tensor by linear response in HSE06, polymorph S9, and the hybrid's share of exact exchange
  2.053   -0.000   -0.000
 -0.000    2.053   -0.000
 -0.000   -0.000    2.123
3 / trace = 3 / 6.229 = 0.482

On the structure relaxed in r2SCAN+EpsX+D4, polymorph S9 (72 atoms, P4_2/nnm, 14.569 Å³ an atom). The gaps are between the points of a coarse k-mesh, and so are upper limits
method and order                E (eV)         gap (eV)  net moment (μB)  moments (μB)
r2SCAN+EpsX+D4, lowest order    -122926.85175  8.972     0.0              O +0.56,+0.56,+0.56,+0.56,-0.56,-0.56,-0.56,-0.56 Mn -4.35,-4.35,-4.35,-4.35,+4.35,+4.35,+4.35,+4.35
r2SCAN+EpsX+D4, parallel spins  -122926.8044   8.537     48.0             O +0.56,+0.56,+0.56,+0.56,+0.56,+0.56,+0.56,+0.56 Mn +4.36,+4.36,+4.36,+4.36,+4.36,+4.36,+4.36,+4.36
HSE06+D4, lowest order          -122761.05527  4.673     0.0              O +0.53,+0.53,+0.53,+0.53,-0.53,-0.53,-0.53,-0.53 Mn -4.28,-4.28,-4.28,-4.28,+4.28,+4.28,+4.28,+4.28

The lowest order's own cell after that relaxation, and its moments over 0.3 μB, polymorph S9
a =   8.0640  -0.0000   8.0631  (Å; length 11.404)
b =  -8.0641  -0.0000   8.0632  (Å; length 11.404)
c =   0.0001  -8.0662  -8.0631  (Å; length 11.405)
element  fractional position   moment (μB)
O        0.2858 0.7856 0.4997  +0.56
O        0.0358 0.0356 0.9997  +0.56
O        0.9637 0.9635 0.9996  +0.56
O        0.2137 0.7136 0.4997  +0.56
Mn       0.1248 0.8746 0.7497  -4.35
Mn       0.6248 0.8746 0.7497  -4.35
Mn       0.1248 0.3746 0.2497  -4.35
Mn       0.1247 0.8746 0.2497  -4.35
O        0.7858 0.2856 0.4997  -0.56
O        0.5358 0.5356 0.9997  -0.56
O        0.4637 0.4635 0.9996  -0.56
O        0.7137 0.2135 0.4997  -0.56
Mn       0.6248 0.3746 0.7497  +4.35
Mn       0.1248 0.3746 0.7497  +4.35
Mn       0.6248 0.8746 0.2497  +4.35
Mn       0.6248 0.3746 0.2497  +4.35

### Limits

An order is the lowest only among the collinear ones that were tried, and on the one state of the open shells that they started from. Any temperature is for classical spins with fitted couplings. For an open f shell that isn't half filled, those leave out the shell's large anisotropy, and the temperature is no prediction.

## Molecular dynamics of MnSnOF6, polymorph S9

Classical molecular dynamics in a learned interatomic potential, by velocity Verlet with stochastic rescaling of the velocities and of the cell, which sample the constant-temperature, constant-pressure ensemble. It asks whether the structure survives heat, where it melts, and how its atoms move. The nuclei are classical, which overstates the heat capacity and the expansion of light or stiffly bound atoms near room temperature, and understates their motion. The potential has no explicit electrons or spins. The runs last tens of picoseconds in small boxes, so surviving them shows that nothing happens quickly, and says nothing of slow decomposition.

### The box

Relaxed again in the learned potential, the cell has 36 atoms, with a = 8.104, b = 8.110 and c = 8.110 Å, α = 90.0°, β = 90.0° and γ = 90.0°. Its volume is 14.808 Å³ per atom, 0.2% less than in r²SCAN+rVV10. This is the smallest cell with its shortest edges, and all directions below refer to it.

| Atom | Element | x | y | z |
| --- | --- | --- | --- | --- |
| 1 | O | 0.0740 | 0.0000 | 0.0000 |
| 2 | O | 0.5740 | 0.5000 | 0.5000 |
| 3 | O | 0.4260 | 0.5000 | 0.5000 |
| 4 | O | 0.9260 | 0.0000 | 0.0000 |
| 5 | F | 0.7745 | 0.4901 | 0.7559 |
| 6 | F | 0.7255 | 0.0099 | 0.7441 |
| 7 | F | 0.7745 | 0.7559 | 0.4901 |
| 8 | F | 0.4904 | 0.7334 | 0.7334 |
| 9 | F | 0.0096 | 0.7666 | 0.7666 |
| 10 | F | 0.7255 | 0.7441 | 0.0099 |
| 11 | F | 0.2255 | 0.4901 | 0.2441 |
| 12 | F | 0.4904 | 0.2666 | 0.2666 |
| 13 | F | 0.0096 | 0.2334 | 0.2334 |
| 14 | F | 0.2745 | 0.0099 | 0.2559 |
| 15 | F | 0.2745 | 0.2559 | 0.0099 |
| 16 | F | 0.2255 | 0.2441 | 0.4901 |
| 17 | F | 0.7745 | 0.2441 | 0.5099 |
| 18 | F | 0.7255 | 0.2559 | 0.9901 |
| 19 | F | 0.2745 | 0.9901 | 0.7441 |
| 20 | F | 0.5096 | 0.7334 | 0.2666 |
| 21 | F | 0.9904 | 0.7666 | 0.2334 |
| 22 | F | 0.2255 | 0.5099 | 0.7559 |
| 23 | F | 0.9904 | 0.2334 | 0.7666 |
| 24 | F | 0.2255 | 0.7559 | 0.5099 |
| 25 | F | 0.7745 | 0.5099 | 0.2441 |
| 26 | F | 0.7255 | 0.9901 | 0.2559 |
| 27 | F | 0.2745 | 0.7441 | 0.9901 |
| 28 | F | 0.5096 | 0.2666 | 0.7334 |
| 29 | Mn | 0.7500 | 0.7500 | 0.7500 |
| 30 | Mn | 0.2500 | 0.2500 | 0.7500 |
| 31 | Mn | 0.7500 | 0.2500 | 0.2500 |
| 32 | Mn | 0.2500 | 0.7500 | 0.2500 |
| 33 | Sn | 0.2500 | 0.2500 | 0.2500 |
| 34 | Sn | 0.7500 | 0.7500 | 0.2500 |
| 35 | Sn | 0.2500 | 0.7500 | 0.7500 |
| 36 | Sn | 0.7500 | 0.2500 | 0.7500 |

It was repeated 2×2×2 times, which gives 288 atoms and a box 16.2 Å wide at its narrowest. The time step was 2 fs, set by the lightest atom.

### Heating until it flows

Three independent runs began at 100 K and were heated at 20 K/ps at zero pressure, with the cell free to change size and shape. The first run's table has every element. Each row is a mean over 2 ps. An element's order is the projection of its 20 strongest Bragg amplitudes on those of the crystal at rest, Re Σ F(hkl) F₀(hkl)* / Σ |F₀(hkl)|². Vibration lowers it gently, and melting takes it to 0. Its move is the mean squared shift, in Å², of its atoms' mean positions since two rows before. The order counts as lost from where its mean over the atoms stays under 0.25, which sliding layers or turning groups can bring about too. The box flows from where every element's move stays over 1.5 Å².

| T (K) | Enthalpy (meV/atom) | V (Å³/atom) | O order | F order | Mn order | Sn order | Mean order | O move | F move | Mn move | Sn move |
| --- | --- | --- | --- | --- | --- | --- | --- | --- | --- | --- | --- |
| 120 | 0.0 | 14.834 | 0.99 | 0.97 | 0.99 | 0.99 | 0.98 | 0.00 | 0.00 | 0.00 | 0.00 |
| 160 | 9.8 | 14.853 | 0.98 | 0.96 | 0.99 | 0.99 | 0.97 | 0.00 | 0.00 | 0.00 | 0.00 |
| 200 | 19.8 | 14.875 | 0.98 | 0.95 | 0.99 | 0.99 | 0.96 | 0.00 | 0.00 | 0.00 | 0.00 |
| 240 | 30.5 | 14.947 | 0.96 | 0.95 | 0.99 | 0.99 | 0.96 | 0.06 | 0.00 | 0.00 | 0.00 |
| 280 | 42.6 | 14.973 | 0.95 | 0.95 | 0.99 | 0.99 | 0.96 | 0.32 | 0.00 | 0.00 | 0.00 |
| 320 | 53.0 | 14.980 | 0.89 | 0.94 | 0.98 | 0.99 | 0.95 | 0.32 | 0.01 | 0.00 | 0.00 |
| 360 | 64.6 | 14.964 | 0.85 | 0.92 | 0.98 | 0.98 | 0.93 | 0.33 | 0.02 | 0.00 | 0.00 |
| 400 | 73.3 | 15.012 | 0.86 | 0.94 | 0.98 | 0.99 | 0.94 | 0.17 | 0.00 | 0.00 | 0.00 |
| 440 | 81.9 | 14.986 | 0.85 | 0.92 | 0.98 | 0.98 | 0.92 | 0.19 | 0.00 | 0.00 | 0.00 |
| 480 | 92.0 | 15.042 | 0.86 | 0.90 | 0.97 | 0.98 | 0.91 | 0.12 | 0.00 | 0.00 | 0.00 |
| 520 | 102.8 | 15.023 | 0.84 | 0.89 | 0.97 | 0.98 | 0.91 | 0.14 | 0.00 | 0.00 | 0.00 |
| 560 | 118.6 | 15.068 | 0.84 | 0.88 | 0.97 | 0.98 | 0.90 | 0.12 | 0.00 | 0.00 | 0.00 |
| 600 | 123.8 | 15.038 | 0.84 | 0.87 | 0.96 | 0.97 | 0.89 | 0.09 | 0.00 | 0.00 | 0.00 |
| 640 | 137.1 | 15.043 | 0.84 | 0.85 | 0.96 | 0.97 | 0.88 | 0.14 | 0.00 | 0.00 | 0.00 |
| 680 | 147.9 | 15.050 | 0.83 | 0.84 | 0.96 | 0.97 | 0.86 | 0.10 | 0.00 | 0.00 | 0.00 |
| 720 | 152.3 | 15.070 | 0.84 | 0.84 | 0.96 | 0.97 | 0.87 | 0.11 | 0.00 | 0.00 | 0.00 |
| 760 | 168.2 | 15.138 | 0.83 | 0.83 | 0.96 | 0.97 | 0.86 | 0.11 | 0.00 | 0.00 | 0.00 |
| 800 | 180.4 | 15.070 | 0.81 | 0.79 | 0.95 | 0.96 | 0.83 | 0.08 | 0.00 | 0.00 | 0.00 |
| 840 | 185.1 | 15.118 | 0.81 | 0.79 | 0.94 | 0.95 | 0.83 | 0.11 | 0.00 | 0.00 | 0.00 |
| 880 | 201.9 | 15.149 | 0.83 | 0.79 | 0.95 | 0.96 | 0.83 | 0.09 | 0.01 | 0.00 | 0.00 |
| 920 | 212.1 | 15.164 | 0.82 | 0.78 | 0.94 | 0.96 | 0.82 | 0.12 | 0.00 | 0.00 | 0.00 |
| 960 | 226.5 | 15.174 | 0.82 | 0.75 | 0.93 | 0.94 | 0.80 | 0.07 | 0.01 | 0.00 | 0.00 |
| 1000 | 233.4 | 15.100 | 0.80 | 0.76 | 0.94 | 0.95 | 0.81 | 0.09 | 0.01 | 0.00 | 0.00 |
| 1040 | 241.8 | 15.171 | 0.81 | 0.75 | 0.94 | 0.96 | 0.80 | 0.10 | 0.00 | 0.00 | 0.00 |
| 1080 | 250.3 | 15.250 | 0.81 | 0.75 | 0.95 | 0.96 | 0.80 | 0.06 | 0.00 | 0.00 | 0.00 |
| 1120 | 265.7 | 15.321 | 0.78 | 0.73 | 0.93 | 0.95 | 0.78 | 0.10 | 0.00 | 0.00 | 0.00 |
| 1160 | 270.3 | 15.279 | 0.81 | 0.73 | 0.94 | 0.95 | 0.79 | 0.07 | 0.01 | 0.00 | 0.00 |
| 1200 | 276.6 | 15.291 | 0.79 | 0.70 | 0.93 | 0.94 | 0.76 | 0.08 | 0.01 | 0.00 | 0.00 |
| 1240 | 282.2 | 15.240 | 0.79 | 0.72 | 0.92 | 0.94 | 0.77 | 0.07 | 0.01 | 0.00 | 0.00 |
| 1280 | 299.8 | 15.262 | 0.79 | 0.70 | 0.92 | 0.94 | 0.76 | 0.08 | 0.01 | 0.00 | 0.00 |
| 1320 | 310.5 | 15.391 | 0.80 | 0.69 | 0.92 | 0.94 | 0.75 | 0.08 | 0.01 | 0.00 | 0.00 |
| 1360 | 319.4 | 15.173 | 0.77 | 0.67 | 0.91 | 0.93 | 0.74 | 0.08 | 0.01 | 0.00 | 0.00 |
| 1400 | 331.8 | 15.411 | 0.78 | 0.67 | 0.90 | 0.93 | 0.74 | 0.07 | 0.01 | 0.01 | 0.00 |
| 1440 | 346.0 | 15.326 | 0.78 | 0.65 | 0.90 | 0.93 | 0.72 | 0.09 | 0.01 | 0.00 | 0.00 |
| 1480 | 364.1 | 15.305 | 0.77 | 0.63 | 0.90 | 0.93 | 0.71 | 0.07 | 0.01 | 0.00 | 0.00 |
| 1520 | 360.8 | 15.462 | 0.79 | 0.67 | 0.91 | 0.93 | 0.74 | 0.09 | 0.01 | 0.00 | 0.00 |
| 1560 | 384.7 | 15.456 | 0.78 | 0.63 | 0.88 | 0.92 | 0.71 | 0.07 | 0.01 | 0.01 | 0.00 |
| 1600 | 401.7 | 15.342 | 0.73 | 0.60 | 0.87 | 0.91 | 0.68 | 0.15 | 0.01 | 0.00 | 0.01 |
| 1640 | 410.3 | 15.650 | 0.61 | 0.57 | 0.86 | 0.90 | 0.64 | 1.84 | 0.04 | 0.02 | 0.01 |
| 1680 | 428.0 | 15.408 | 0.37 | 0.52 | 0.83 | 0.88 | 0.58 | 5.48 | 0.41 | 0.03 | 0.04 |
| 1720 | 443.6 | 15.622 | 0.31 | 0.50 | 0.84 | 0.87 | 0.56 | 5.48 | 0.46 | 0.03 | 0.03 |
| 1760 | 479.5 | 15.882 | 0.18 | 0.38 | 0.71 | 0.75 | 0.43 | 6.16 | 0.78 | 0.21 | 0.19 |
| 1800 | 517.5 | 17.199 | 0.09 | 0.08 | 0.27 | 0.31 | 0.13 | 15.13 | 4.76 | 2.51 | 2.07 |
| 1840 | 553.8 | 18.318 | 0.00 | 0.04 | 0.07 | 0.14 | 0.05 | 19.35 | 7.81 | 4.60 | 4.00 |
| 1880 | 599.4 | 18.731 | -0.02 | 0.00 | 0.02 | 0.07 | 0.01 | 17.83 | 9.98 | 5.03 | 5.19 |
| 1920 | 605.2 | 19.689 | -0.01 | 0.00 | 0.01 | 0.04 | 0.01 | 41.94 | 15.77 | 10.79 | 9.05 |
| 1960 | 627.0 | 20.873 | 0.00 | -0.01 | -0.02 | 0.04 | 0.00 | 45.49 | 18.67 | 17.25 | 11.68 |
| 2000 | 622.8 | 21.672 | 0.01 | 0.01 | -0.03 | 0.03 | 0.01 | 47.23 | 21.16 | 13.59 | 17.60 |

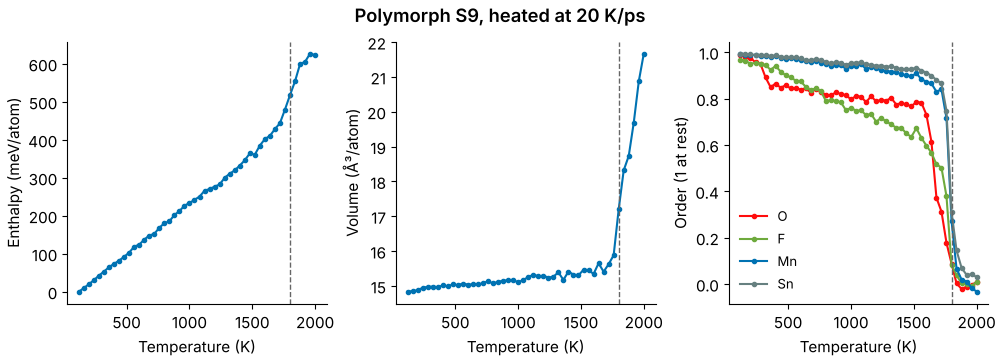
The enthalpy (from the first point), volume and each element's order as polymorph S9 is heated at 20 K/ps in the learned potential. The dashed line, at 1800 K, is where the order's mean over the atoms falls under 0.25 for good.

Heated at 20 K/ps, the crystal lost its order at about 1800 K and flowed from there. A perfect crystal with no surface superheats at this rate, so it would melt below where it flowed.

Another run, with the order's mean over the atoms, and the least move among the elements:

| T (K) | Enthalpy (meV/atom) | V (Å³/atom) | Mean order | Move |
| --- | --- | --- | --- | --- |
| 120 | 0.0 | 14.833 | 0.98 | 0.00 |
| 160 | 10.2 | 14.890 | 0.98 | 0.00 |
| 200 | 22.0 | 14.924 | 0.97 | 0.00 |
| 240 | 31.5 | 14.924 | 0.96 | 0.00 |
| 280 | 41.9 | 14.992 | 0.96 | 0.00 |
| 320 | 55.0 | 14.996 | 0.95 | 0.00 |
| 360 | 61.5 | 15.039 | 0.94 | 0.00 |
| 400 | 75.4 | 15.028 | 0.92 | 0.00 |
| 440 | 85.8 | 14.984 | 0.91 | 0.00 |
| 480 | 99.4 | 15.039 | 0.90 | 0.00 |
| 520 | 103.1 | 15.010 | 0.90 | 0.00 |
| 560 | 116.1 | 15.061 | 0.89 | 0.00 |
| 600 | 123.7 | 15.049 | 0.88 | 0.00 |
| 640 | 135.3 | 15.061 | 0.89 | 0.00 |
| 680 | 149.1 | 15.038 | 0.87 | 0.00 |
| 720 | 160.4 | 15.055 | 0.86 | 0.00 |
| 760 | 169.2 | 15.151 | 0.85 | 0.00 |
| 800 | 177.9 | 15.181 | 0.86 | 0.00 |
| 840 | 193.2 | 15.113 | 0.84 | 0.00 |
| 880 | 196.6 | 15.064 | 0.83 | 0.00 |
| 920 | 202.1 | 15.018 | 0.82 | 0.00 |
| 960 | 226.2 | 15.159 | 0.80 | 0.00 |
| 1000 | 234.4 | 15.105 | 0.79 | 0.00 |
| 1040 | 239.3 | 15.111 | 0.78 | 0.00 |
| 1080 | 254.9 | 15.191 | 0.79 | 0.00 |
| 1120 | 264.2 | 15.299 | 0.79 | 0.00 |
| 1160 | 263.2 | 15.228 | 0.79 | 0.00 |
| 1200 | 273.5 | 15.183 | 0.78 | 0.00 |
| 1240 | 285.5 | 15.372 | 0.78 | 0.00 |
| 1280 | 308.0 | 15.269 | 0.76 | 0.00 |
| 1320 | 302.5 | 15.239 | 0.76 | 0.00 |
| 1360 | 325.6 | 15.271 | 0.74 | 0.00 |
| 1400 | 339.8 | 15.410 | 0.75 | 0.00 |
| 1440 | 350.5 | 15.336 | 0.72 | 0.00 |
| 1480 | 362.9 | 15.493 | 0.71 | 0.00 |
| 1520 | 368.8 | 15.470 | 0.72 | 0.00 |
| 1560 | 397.4 | 15.589 | 0.68 | 0.01 |
| 1600 | 386.6 | 15.506 | 0.68 | 0.01 |
| 1640 | 410.3 | 15.317 | 0.67 | 0.01 |
| 1680 | 439.8 | 15.680 | 0.62 | 0.02 |
| 1720 | 451.1 | 15.824 | 0.56 | 0.05 |
| 1760 | 457.0 | 15.669 | 0.55 | 0.04 |
| 1800 | 476.6 | 15.835 | 0.36 | 0.32 |
| 1840 | 533.4 | 17.128 | 0.07 | 2.44 |
| 1880 | 584.7 | 19.168 | 0.00 | 5.41 |
| 1920 | 623.3 | 20.904 | 0.01 | 7.06 |
| 1960 | 624.5 | 22.418 | 0.01 | 12.19 |
| 2000 | 659.2 | 23.496 | 0.00 | 13.53 |

Another run, with the order's mean over the atoms, and the least move among the elements:

| T (K) | Enthalpy (meV/atom) | V (Å³/atom) | Mean order | Move |
| --- | --- | --- | --- | --- |
| 120 | 0.0 | 14.862 | 0.98 | 0.00 |
| 160 | 10.3 | 14.869 | 0.97 | 0.00 |
| 200 | 21.0 | 14.902 | 0.97 | 0.00 |
| 240 | 31.0 | 14.893 | 0.96 | 0.00 |
| 280 | 39.8 | 14.937 | 0.95 | 0.00 |
| 320 | 55.4 | 15.036 | 0.95 | 0.00 |
| 360 | 64.8 | 15.017 | 0.94 | 0.00 |
| 400 | 76.0 | 14.996 | 0.93 | 0.00 |
| 440 | 81.9 | 15.014 | 0.92 | 0.00 |
| 480 | 98.7 | 15.028 | 0.91 | 0.00 |
| 520 | 107.7 | 15.029 | 0.90 | 0.00 |
| 560 | 111.6 | 15.039 | 0.90 | 0.00 |
| 600 | 124.4 | 15.092 | 0.89 | 0.00 |
| 640 | 136.0 | 15.049 | 0.88 | 0.00 |
| 680 | 145.3 | 15.146 | 0.88 | 0.00 |
| 720 | 160.5 | 15.092 | 0.86 | 0.00 |
| 760 | 167.1 | 15.165 | 0.86 | 0.00 |
| 800 | 180.2 | 15.133 | 0.84 | 0.00 |
| 840 | 189.3 | 15.098 | 0.84 | 0.00 |
| 880 | 197.1 | 15.214 | 0.83 | 0.00 |
| 920 | 202.3 | 15.173 | 0.83 | 0.00 |
| 960 | 210.7 | 15.197 | 0.84 | 0.00 |
| 1000 | 230.2 | 15.173 | 0.80 | 0.00 |
| 1040 | 246.2 | 15.248 | 0.81 | 0.00 |
| 1080 | 260.6 | 15.258 | 0.81 | 0.00 |
| 1120 | 268.4 | 15.311 | 0.78 | 0.00 |
| 1160 | 276.2 | 15.366 | 0.78 | 0.00 |
| 1200 | 280.2 | 15.297 | 0.76 | 0.00 |
| 1240 | 297.1 | 15.281 | 0.75 | 0.00 |
| 1280 | 307.3 | 15.290 | 0.73 | 0.00 |
| 1320 | 316.7 | 15.314 | 0.75 | 0.00 |
| 1360 | 334.7 | 15.394 | 0.73 | 0.00 |
| 1400 | 328.5 | 15.334 | 0.73 | 0.00 |
| 1440 | 351.9 | 15.458 | 0.72 | 0.00 |
| 1480 | 356.3 | 15.557 | 0.71 | 0.01 |
| 1520 | 381.6 | 15.535 | 0.70 | 0.01 |
| 1560 | 373.2 | 15.647 | 0.70 | 0.01 |
| 1600 | 397.0 | 15.584 | 0.68 | 0.00 |
| 1640 | 396.9 | 15.403 | 0.65 | 0.01 |
| 1680 | 420.4 | 15.577 | 0.62 | 0.01 |
| 1720 | 425.5 | 15.653 | 0.62 | 0.01 |
| 1760 | 442.1 | 15.540 | 0.56 | 0.02 |
| 1800 | 457.7 | 15.683 | 0.50 | 0.04 |
| 1840 | 522.8 | 16.801 | 0.21 | 1.00 |
| 1880 | 568.9 | 17.889 | 0.04 | 3.80 |
| 1920 | 601.8 | 18.937 | 0.01 | 6.68 |
| 1960 | 601.4 | 19.850 | 0.01 | 11.99 |
| 2000 | 610.3 | 20.473 | 0.00 | 12.34 |
| 2040 | 642.3 | 22.020 | 0.00 | 8.51 |

Read in the same way, the runs give:

| Run | Order lost (K) | Flows (K) |
| --- | --- | --- |
| 1 | 1800 | 1800 |
| 2 | 1840 | 1840 |
| 3 | 1840 | 1880 |

Over 3 independent heating runs the order was lost at 1827 ± 20 K. That error is the runs' scatter, and leaves out the potential's own. It is the standard error of the mean, or half the step between rows if that is larger.

### The crystal beside its own melt

A second copy of the box was melted, and cooled to 1280 K. That melt and the crystal were each followed there for 8 ps at zero pressure. The enthalpy is from the crystal at rest. Errors are from five blocks, and are doubled, since blocks so short are correlated.

|  | Enthalpy (meV/atom) | V (Å³/atom) |
| --- | --- | --- |
| Crystal | 341.0 ± 8.9 | 15.341 ± 0.062 |
| Melt | 459.6 ± 10.5 | 21.674 ± 0.579 |

So the heat of melting at that temperature is 459.6 − 341.0 = 119 ± 14 meV per atom, and the volume changes by 21.674/15.341 − 1 = 41%. A melt that is thick at that temperature may not have had time to settle, which those errors leave out.

A surface takes away the barrier to melting, so such a melt was stacked on a slab of the crystal 32.6 Å thick, cut across the a axis where that leaves the least dipole. That gave 864 atoms, 57.7 Å long, with two interfaces of 269 Å². Copies settled for 4 ps at each temperature and then ran for 40 ps at zero pressure. Melting takes up heat and freezing gives it out, so the enthalpy shows which side grows. The table has it in meV per atom, from the mean of each run's first three values.

| Time (ps) | 1030 K | 1160 K | 1290 K | 1420 K | 1550 K | 1670 K |
| --- | --- | --- | --- | --- | --- | --- |
| 1 | 2.6 | 4.9 | 0.8 | 2.3 | -2.9 | -3.4 |
| 3 | -0.4 | -1.2 | -4.0 | 0.1 | 4.3 | 0.1 |
| 5 | -2.2 | -3.7 | 3.2 | -2.4 | -1.4 | 3.3 |
| 7 | -4.0 | -6.4 | -0.5 | -1.4 | 3.6 | 4.0 |
| 9 | -2.2 | -16.7 | -3.5 | -11.3 | 8.6 | 14.0 |
| 11 | -1.0 | -8.0 | -8.5 | -2.7 | 6.7 | 17.5 |
| 13 | -4.2 | -18.1 | -5.3 | -11.3 | 8.9 | 10.2 |
| 15 | -3.5 | -19.6 | -4.3 | -11.5 | 13.9 | 11.0 |
| 17 | -7.9 | -16.4 | -2.9 | -8.7 | 1.6 | 7.2 |
| 19 | -11.6 | -14.5 | -9.5 | -2.6 | 18.7 | 21.0 |
| 21 | -7.8 | -15.3 | -3.6 | 3.8 | 17.1 | 22.7 |
| 23 | -9.6 | -17.8 | 5.9 | -6.2 | 29.4 | 15.5 |
| 25 | -9.5 | -13.5 | 7.1 | 5.4 | 34.5 | 23.7 |
| 27 | -12.8 | -20.8 | 3.4 | -8.0 | 31.8 | 29.2 |
| 29 | -13.5 | -20.5 | -1.8 | -5.1 | 31.3 | 17.3 |
| 31 | -13.0 | -21.1 | 2.2 | -2.7 | 23.5 | 16.0 |
| 33 | -14.4 | -22.7 | -8.3 | -14.8 | 32.9 | 16.4 |
| 35 | -10.5 | -25.7 | -11.3 | -13.7 | 35.2 | 24.5 |
| 37 | -7.6 | -16.5 | -8.4 | -3.1 | 36.0 | 38.5 |
| 39 | -10.2 | -18.3 | -12.8 | -11.0 | 34.8 | 32.4 |

The mean of the last three values, over the heat of melting of 119 meV per atom, is the run's rise, which is about the share of the box that melted between those times. It misses what melted sooner, so it can be small in a hot run whose slab has gone. Its error is from the scatter between successive values, taken 1.6 times since they are correlated. The table also gives the share of each element's atoms in the slab that ended within 1.5 Å of where they began, and the share of the melt's atoms within 0.7 Å of the crystal's lattice, carried on beyond its faces, at the start and at the end. A run melts if its rise is over 6% and over twice its error. If instead no element kept 30% of its places, its slab counts as gone, by melting while it settled, provided that a colder run melted. Otherwise it has only left its places, as sliding would do too. It grows if half the melt ends on the lattice, or if the enthalpy fell by 6% and the share on the lattice rose by 10 points, since a cold melt also gives out heat by relaxing.

| T (K) | Rise (%) | O kept (%) | F kept (%) | Mn kept (%) | Sn kept (%) | Melt on the lattice (%) | Verdict |
| --- | --- | --- | --- | --- | --- | --- | --- |
| 1030 | -8 ± 2 | 81 | 99 | 100 | 100 | 6 to 7 | steady |
| 1160 | -17 ± 4 | 56 | 85 | 98 | 100 | 8 to 6 | steady |
| 1290 | -9 ± 4 | 44 | 82 | 94 | 94 | 6 to 6 | steady |
| 1420 | -8 ± 6 | 22 | 53 | 70 | 80 | 4 to 5 | steady |
| 1550 | 30 ± 5 | 0 | 1 | 0 | 5 | 4 to 5 | melts |
| 1670 | 27 ± 5 | 0 | 0 | 0 | 0 | 6 to 3 | melts |

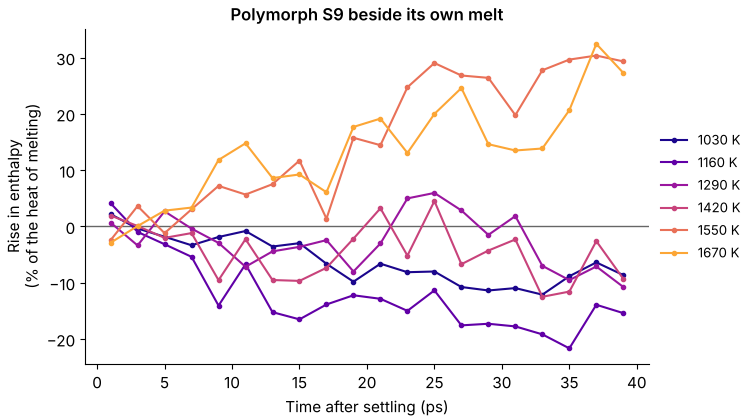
The enthalpy of a box of polymorph S9 and its melt against time, at 6 temperatures, from each run's start and as a share of the heat of melting. A rising line is melting, and a falling one is growth or a relaxing melt. A level line is a slab that neither melts nor grows, or one that has already gone.

Beside its own melt it melted from 1550 K, and at 1420 K did not clearly melt in 40 ps. It was never seen to grow, so the melting point may be well below 1550 K, and below runs in which the slab stood. A complex crystal grows far more slowly than it melts, and a slab this thin can melt a little below the bulk. This is melting to a liquid of the same composition, and a real sample may first split into other compounds, which takes longer than any of these runs.

### Runs at fixed temperatures

Independent runs began from the crystal at rest. Each settled for 10 ps and was measured for 20 ps at zero pressure, and then ran for 20 ps in its mean cell with a weak thermostat, so that the vibrations are undisturbed. The temperatures were chosen from the runs above. The enthalpy is measured from the crystal at rest, and errors are from five blocks.

| T set (K) | T found (K) | Enthalpy (meV/atom) | V (Å³/atom) | a (Å) | b (Å) | c (Å) | α (°) | β (°) | γ (°) |
| --- | --- | --- | --- | --- | --- | --- | --- | --- | --- |
| 300 | 299 | 80.0 ± 0.8 | 14.981 ± 0.008 | 8.144 ± 0.004 | 8.138 ± 0.004 | 8.138 ± 0.004 | 90.27 ± 0.06 | 90.45 ± 0.19 | 90.02 ± 0.17 |
| 575 | 573 | 150.7 ± 0.2 | 15.028 ± 0.018 | 8.141 ± 0.005 | 8.163 ± 0.005 | 8.143 ± 0.008 | 89.83 ± 0.08 | 89.75 ± 0.24 | 89.52 ± 0.19 |
| 850 | 842 | 220.9 ± 1.3 | 15.142 ± 0.013 | 8.165 ± 0.003 | 8.175 ± 0.009 | 8.169 ± 0.006 | 89.81 ± 0.15 | 90.03 ± 0.23 | 90.61 ± 0.21 |
| 1150 | 1152 | 303.2 ± 2.5 | 15.248 ± 0.018 | 8.187 ± 0.012 | 8.186 ± 0.007 | 8.193 ± 0.018 | 89.86 ± 0.25 | 90.30 ± 0.29 | 89.75 ± 0.20 |
| 1425 | 1446 | 387.4 ± 7.1 | 15.443 ± 0.059 | 8.164 ± 0.007 | 8.232 ± 0.027 | 8.278 ± 0.034 | 89.64 ± 0.56 | 89.91 ± 0.19 | 89.86 ± 0.45 |

A run that is still changing shows a drift. These are successive tenths of each measured stretch, as the enthalpy in meV per atom and V in Å³ per atom.

| Tenth | 300 K | 575 K | 850 K | 1150 K | 1425 K |
| --- | --- | --- | --- | --- | --- |
| 1 | 81.0, 14.992 | 152.4, 15.109 | 227.1, 15.158 | 296.9, 15.237 | 392.1, 15.355 |
| 2 | 82.1, 14.965 | 148.1, 15.041 | 224.9, 15.197 | 313.2, 15.125 | 402.8, 15.408 |
| 3 | 83.0, 14.972 | 147.1, 14.963 | 221.3, 15.112 | 318.5, 15.329 | 395.7, 15.463 |
| 4 | 80.6, 14.975 | 153.5, 15.054 | 218.0, 15.144 | 299.3, 15.215 | 380.0, 15.287 |
| 5 | 78.2, 14.956 | 148.8, 15.102 | 218.7, 15.130 | 302.9, 15.295 | 364.6, 15.356 |
| 6 | 77.1, 14.962 | 152.7, 15.011 | 223.0, 15.080 | 312.3, 15.285 | 372.4, 15.339 |
| 7 | 78.3, 15.011 | 148.4, 15.023 | 219.9, 15.155 | 298.0, 15.313 | 376.7, 15.396 |
| 8 | 80.9, 15.006 | 153.8, 15.037 | 219.0, 15.170 | 298.0, 15.190 | 374.5, 15.480 |
| 9 | 80.5, 15.016 | 152.2, 15.014 | 224.4, 15.131 | 298.0, 15.260 | 409.8, 15.751 |
| 10 | 78.2, 14.953 | 149.7, 14.930 | 212.8, 15.140 | 295.2, 15.232 | 405.5, 15.593 |

Straight lines were put through the runs at 300, 575, 850, 1150 and 1425 K. They take the two coldest runs, and further ones for as long as the framework stands, no element diffuses and the relaxed frame stays within 3 meV per atom of the coldest's (below). A line's slope is Σ (T − T̄) y / Σ (T − T̄)², where T is the temperature found and Σ (T − T̄)² = 826045 K². With y = ln V, the volume's expansion is 21.728/826045 = 26 ± 3 × 10⁻⁶/K. The same for a, b and c gives 4 ± 2, 9 ± 2 and 14 ± 3 × 10⁻⁶/K. With y the enthalpy in meV, the heat capacity is 220736/826045 = 0.2672 meV/K per atom, or 3.10 ± 0.06 k. The errors are from the blocks' errors, or from the points' scatter about the line where that is larger. These are means over that range with classical nuclei, and a classical harmonic crystal has exactly 3 k.

### Whether it survives

The last frame of each run was relaxed at 0 K, cell and all. A crystal that only vibrated returns to its starting energy, one that gathered defects ends above it, and an end below it is a lower structure or distortion that this box can hold. The framework counts as standing if the order's mean over the atoms is over 0.2 and some element's is over 0.3.

| T (K) | O order | F order | Mn order | Sn order | Mean order | Relaxed energy (meV/atom) | Relaxed V (Å³/atom) | Atoms off their sites |
| --- | --- | --- | --- | --- | --- | --- | --- | --- |
| 300 | 0.89 | 0.95 | 0.98 | 0.99 | 0.95 | 2.3 | 14.900 | 22 O |
| 575 | 0.85 | 0.88 | 0.97 | 0.98 | 0.90 | 3.0 | 14.926 | 27 O |
| 850 | 0.82 | 0.81 | 0.96 | 0.96 | 0.85 | 1.8 | 14.874 | 24 O |
| 1150 | 0.74 | 0.71 | 0.92 | 0.94 | 0.76 | 1.9 | 14.886 | 25 O |
| 1425 | 0.67 | 0.62 | 0.88 | 0.91 | 0.69 | 1.9 | 14.884 | 16 O |

The framework stood for 50 ps at 300, 575, 850, 1150 and 1425 K. That from 575 K ended 3.0 meV per atom above the starting structure, with 27 atoms more than 0.7 Å from any starting site of their element, and 300, 850, 1150 and 1425 K gave a higher state too. Most O atoms were at some time over 1 Å from their first site at 300, 575, 850, 1150 and 1425 K, though no D was resolved. Wide swings, groups that turn or tilt, and a few hops can each do that. No element's own diffusion was resolved while the framework stood.

### Thermal motion

The atoms' paths were followed over the last 40 ps of each run.

The mean squared displacement of O, in Å²:

| Time (ps) | 300 K | 575 K | 850 K | 1150 K | 1425 K |
| --- | --- | --- | --- | --- | --- |
| 0.05 | 0.081 | 0.152 | 0.224 | 0.306 | 0.376 |
| 0.10 | 0.206 | 0.382 | 0.559 | 0.754 | 0.925 |
| 0.15 | 0.294 | 0.541 | 0.775 | 1.019 | 1.238 |
| 0.25 | 0.432 | 0.748 | 0.980 | 1.186 | 1.398 |
| 0.45 | 0.657 | 0.970 | 1.083 | 1.214 | 1.405 |
| 0.75 | 0.765 | 0.909 | 0.997 | 1.131 | 1.357 |
| 1.35 | 0.794 | 0.922 | 1.002 | 1.199 | 1.407 |
| 2.30 | 0.811 | 0.925 | 0.995 | 1.234 | 1.453 |
| 4.00 | 0.800 | 0.907 | 0.997 | 1.261 | 1.548 |
| 6.00 | 0.826 | 0.914 | 1.030 | 1.296 | 1.591 |
| 8.00 | 0.794 | 0.926 | 0.988 | 1.462 | 1.715 |
| 10.00 | 0.813 | 0.908 | 1.007 | 1.433 | 1.852 |
| 12.00 | 0.818 | 0.903 | 0.985 | 1.565 | 1.940 |
| 14.00 | 0.808 | 0.837 | 0.943 | 1.547 | 2.222 |
| 16.00 | 0.773 | 0.890 | 1.002 | 1.659 | 2.394 |

The mean squared displacement of F, in Å²:

| Time (ps) | 300 K | 575 K | 850 K | 1150 K | 1425 K |
| --- | --- | --- | --- | --- | --- |
| 0.05 | 0.054 | 0.103 | 0.153 | 0.208 | 0.262 |
| 0.10 | 0.110 | 0.208 | 0.303 | 0.409 | 0.514 |
| 0.15 | 0.131 | 0.247 | 0.358 | 0.491 | 0.627 |
| 0.25 | 0.147 | 0.264 | 0.365 | 0.516 | 0.681 |
| 0.45 | 0.128 | 0.224 | 0.296 | 0.440 | 0.585 |
| 0.75 | 0.119 | 0.203 | 0.283 | 0.403 | 0.558 |
| 1.35 | 0.135 | 0.240 | 0.322 | 0.458 | 0.595 |
| 2.30 | 0.136 | 0.229 | 0.304 | 0.442 | 0.587 |
| 4.00 | 0.132 | 0.226 | 0.304 | 0.436 | 0.562 |
| 6.00 | 0.130 | 0.223 | 0.300 | 0.414 | 0.556 |
| 8.00 | 0.125 | 0.220 | 0.302 | 0.435 | 0.559 |
| 10.00 | 0.126 | 0.221 | 0.299 | 0.432 | 0.563 |
| 12.00 | 0.124 | 0.209 | 0.298 | 0.407 | 0.582 |
| 14.00 | 0.129 | 0.211 | 0.290 | 0.409 | 0.590 |
| 16.00 | 0.130 | 0.218 | 0.283 | 0.430 | 0.565 |

The mean squared displacement of Mn, in Å²:

| Time (ps) | 300 K | 575 K | 850 K | 1150 K | 1425 K |
| --- | --- | --- | --- | --- | --- |
| 0.05 | 0.025 | 0.048 | 0.071 | 0.101 | 0.128 |
| 0.10 | 0.042 | 0.087 | 0.136 | 0.209 | 0.284 |
| 0.15 | 0.037 | 0.080 | 0.126 | 0.217 | 0.326 |
| 0.25 | 0.064 | 0.126 | 0.167 | 0.265 | 0.358 |
| 0.45 | 0.058 | 0.119 | 0.151 | 0.251 | 0.349 |
| 0.75 | 0.043 | 0.084 | 0.124 | 0.199 | 0.294 |
| 1.35 | 0.054 | 0.114 | 0.148 | 0.253 | 0.341 |
| 2.30 | 0.050 | 0.106 | 0.140 | 0.236 | 0.337 |
| 4.00 | 0.051 | 0.103 | 0.138 | 0.241 | 0.309 |
| 6.00 | 0.046 | 0.101 | 0.129 | 0.219 | 0.306 |
| 8.00 | 0.045 | 0.097 | 0.140 | 0.230 | 0.306 |
| 10.00 | 0.044 | 0.096 | 0.144 | 0.220 | 0.312 |
| 12.00 | 0.043 | 0.089 | 0.123 | 0.209 | 0.325 |
| 14.00 | 0.047 | 0.095 | 0.125 | 0.214 | 0.326 |
| 16.00 | 0.048 | 0.098 | 0.133 | 0.214 | 0.324 |

The mean squared displacement of Sn, in Å²:

| Time (ps) | 300 K | 575 K | 850 K | 1150 K | 1425 K |
| --- | --- | --- | --- | --- | --- |
| 0.05 | 0.010 | 0.020 | 0.030 | 0.042 | 0.053 |
| 0.10 | 0.025 | 0.049 | 0.071 | 0.105 | 0.132 |
| 0.15 | 0.039 | 0.077 | 0.110 | 0.168 | 0.215 |
| 0.25 | 0.051 | 0.105 | 0.142 | 0.236 | 0.313 |
| 0.45 | 0.047 | 0.097 | 0.116 | 0.201 | 0.269 |
| 0.75 | 0.033 | 0.066 | 0.094 | 0.150 | 0.219 |
| 1.35 | 0.046 | 0.097 | 0.119 | 0.203 | 0.259 |
| 2.30 | 0.043 | 0.088 | 0.109 | 0.187 | 0.250 |
| 4.00 | 0.044 | 0.088 | 0.113 | 0.187 | 0.224 |
| 6.00 | 0.040 | 0.083 | 0.104 | 0.167 | 0.214 |
| 8.00 | 0.038 | 0.083 | 0.111 | 0.180 | 0.223 |
| 10.00 | 0.036 | 0.080 | 0.110 | 0.176 | 0.228 |
| 12.00 | 0.037 | 0.075 | 0.101 | 0.156 | 0.222 |
| 14.00 | 0.039 | 0.079 | 0.097 | 0.166 | 0.244 |
| 16.00 | 0.041 | 0.077 | 0.106 | 0.167 | 0.239 |

U is the variance of an atom's position along one direction, for the atoms that kept to one site, with their mean position over each picosecond within 1 Å of it, and B = 8π²U is the thermal factor that diffraction would measure. Their errors are from the scatter among copies of one site, and from how far the run was off its temperature, and are doubled, since the copies don't move independently. The counts and the furthest move compare an atom's mean position in the last picosecond with that in the first, so they leave out vibration and fast turning. D is a sixth of the slope of the mean squared displacement, between a tenth and four tenths of the run. It is resolved if it's over three times its error, from resampling the atoms, and ten atoms went beyond 2 Å, or if it's over twice its error and five went beyond 6 Å. The element then diffuses if two went beyond 6 Å, and otherwise D is an upper limit. Short of that, it changes place if any atom went beyond 2 Å, and strays if over a quarter of its atoms didn't keep to one site. Otherwise it vibrates, off its site if half its atoms ended over 0.5 Å from any.

| T (K) | Element | Atoms | Kept one site | Median from a site (Å) | U (Å²) | B (Å²) | Over 2 Å | Over 6 Å | Furthest (Å) | D (cm²/s) | Verdict |
| --- | --- | --- | --- | --- | --- | --- | --- | --- | --- | --- | --- |
| 300 | O | 32 | 0 | 0.47 | none | none | 0 | 0 | 1.0 | not resolved | strays |
| 300 | F | 192 | 192 | 0.17 | 0.0211 ± 0.0002 | 1.66 ± 0.02 | 0 | 0 | 0.2 | not resolved | vibrates |
| 300 | Mn | 32 | 32 | 0.02 | 0.0077 ± 0.0001 | 0.61 ± 0.01 | 0 | 0 | 0.1 | not resolved | vibrates |
| 300 | Sn | 32 | 32 | 0.02 | 0.0064 ± 0.0001 | 0.51 ± 0.01 | 0 | 0 | 0.1 | not resolved | vibrates |
| 575 | O | 32 | 0 | 0.53 | none | none | 0 | 0 | 0.8 | not resolved | strays |
| 575 | F | 192 | 192 | 0.19 | 0.0361 ± 0.0004 | 2.85 ± 0.03 | 0 | 0 | 0.2 | not resolved | vibrates |
| 575 | Mn | 32 | 32 | 0.03 | 0.0157 ± 0.0003 | 1.24 ± 0.02 | 0 | 0 | 0.1 | not resolved | vibrates |
| 575 | Sn | 32 | 32 | 0.03 | 0.0129 ± 0.0002 | 1.02 ± 0.02 | 0 | 0 | 0.1 | not resolved | vibrates |
| 850 | O | 32 | 0 | 0.55 | none | none | 0 | 0 | 0.7 | not resolved | strays |
| 850 | F | 192 | 192 | 0.19 | 0.0498 ± 0.0011 | 3.93 ± 0.08 | 0 | 0 | 0.2 | not resolved | vibrates |
| 850 | Mn | 32 | 32 | 0.03 | 0.0220 ± 0.0005 | 1.73 ± 0.04 | 0 | 0 | 0.1 | not resolved | vibrates |
| 850 | Sn | 32 | 32 | 0.03 | 0.0171 ± 0.0005 | 1.35 ± 0.04 | 0 | 0 | 0.1 | not resolved | vibrates |
| 1150 | O | 32 | 0 | 0.56 | none | none | 2 | 0 | 4.1 | not resolved | changes place |
| 1150 | F | 192 | 192 | 0.20 | 0.0707 ± 0.0007 | 5.58 ± 0.05 | 0 | 0 | 0.3 | not resolved | vibrates |
| 1150 | Mn | 32 | 32 | 0.05 | 0.0364 ± 0.0006 | 2.87 ± 0.05 | 0 | 0 | 0.2 | not resolved | vibrates |
| 1150 | Sn | 32 | 32 | 0.06 | 0.0283 ± 0.0006 | 2.24 ± 0.05 | 0 | 0 | 0.2 | not resolved | vibrates |
| 1425 | O | 32 | 0 | 0.56 | none | none | 2 | 0 | 5.8 | not resolved | changes place |
| 1425 | F | 192 | 183 | 0.22 | 0.0943 ± 0.0030 | 7.44 ± 0.24 | 0 | 0 | 1.2 | not resolved | vibrates |
| 1425 | Mn | 32 | 32 | 0.07 | 0.0521 ± 0.0017 | 4.11 ± 0.13 | 0 | 0 | 0.3 | not resolved | vibrates |
| 1425 | Sn | 32 | 32 | 0.10 | 0.0385 ± 0.0013 | 3.04 ± 0.10 | 0 | 0 | 0.3 | not resolved | vibrates |

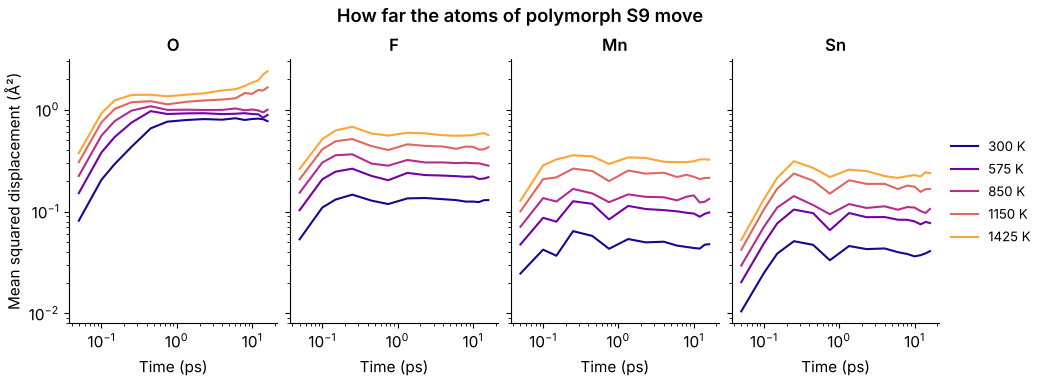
Each element's mean squared displacement against time in polymorph S9, with no defects put in. A level line is bounded motion, such as vibration or a group's turning, and one that keeps rising is hopping, diffusion or the sliding of layers or chains.

### Radial distributions

g(r) is the density of one element's atoms at a distance r from another's, over their mean density. It was gathered in the mean cell in steps of 0.05 Å, and is printed in steps of 0.1 Å from the first that isn't empty.

At 300 K:

| r (Å) | O–O | O–F | O–Mn | O–Sn | F–F | F–Mn | F–Sn | Mn–Mn | Mn–Sn | Sn–Sn |
| --- | --- | --- | --- | --- | --- | --- | --- | --- | --- | --- |
| 1.15 | 38.18 | 0 | 0 | 0 | 0 | 0 | 0 | 0 | 0 | 0 |
| 1.25 | 36.29 | 0 | 0 | 0 | 0 | 0 | 0 | 0 | 0 | 0 |
| 1.35 | 0 | 0 | 0 | 0 | 0 | 0 | 0 | 0 | 0 | 0 |
| 1.45 | 0 | 0 | 0 | 0 | 0 | 0 | 0 | 0 | 0 | 0 |
| 1.55 | 0 | 0 | 0 | 0 | 0 | 0 | 0 | 0 | 0 | 0 |
| 1.65 | 0 | 0 | 0 | 0 | 0 | 0 | 0 | 0 | 0 | 0 |
| 1.75 | 0 | 0 | 0 | 0 | 0 | 0 | 0 | 0 | 0 | 0 |
| 1.85 | 0 | 0 | 0 | 0 | 0 | 0.01 | 1.44 | 0 | 0 | 0 |
| 1.95 | 0 | 0 | 0 | 0 | 0 | 0.68 | 21.64 | 0 | 0 | 0 |
| 2.05 | 0 | 0 | 0 | 0 | 0 | 7.82 | 4.73 | 0 | 0 | 0 |
| 2.15 | 0 | 0 | 0 | 0 | 0 | 11.43 | 0.03 | 0 | 0 | 0 |
| 2.25 | 0 | 0.05 | 0 | 0 | 0 | 3.37 | 0 | 0 | 0 | 0 |
| 2.35 | 0 | 0.51 | 0 | 0 | 0 | 0.34 | 0 | 0 | 0 | 0 |
| 2.45 | 0 | 1.91 | 0 | 0 | 0.07 | 0.01 | 0 | 0 | 0 | 0 |
| 2.55 | 0 | 3.32 | 0.02 | 0 | 0.68 | 0 | 0 | 0 | 0 | 0 |
| 2.65 | 0 | 3.75 | 0.09 | 0 | 2.31 | 0 | 0 | 0 | 0 | 0 |
| 2.75 | 0 | 3.32 | 0.47 | 0.04 | 3.74 | 0 | 0 | 0 | 0 | 0 |
| 2.85 | 0 | 2.48 | 0.95 | 0.25 | 3.60 | 0 | 0 | 0 | 0 | 0 |
| 2.95 | 0 | 1.77 | 2.02 | 1.06 | 2.86 | 0 | 0 | 0 | 0 | 0 |
| 3.05 | 0 | 1.45 | 3.14 | 3.01 | 1.96 | 0 | 0 | 0 | 0 | 0 |
| 3.15 | 0 | 1.25 | 3.23 | 4.28 | 1.19 | 0 | 0 | 0 | 0 | 0 |
| 3.25 | 0 | 1.18 | 2.96 | 4.55 | 0.59 | 0 | 0 | 0 | 0 | 0 |
| 3.35 | 0 | 1.13 | 2.95 | 3.50 | 0.24 | 0 | 0 | 0 | 0 | 0 |
| 3.45 | 0 | 1.10 | 2.54 | 2.76 | 0.10 | 0 | 0 | 0 | 0 | 0 |
| 3.55 | 0 | 0.95 | 2.63 | 2.45 | 0.12 | 0 | 0 | 0 | 0 | 0 |
| 3.65 | 0 | 0.66 | 2.51 | 2.33 | 0.22 | 0 | 0 | 0 | 0 | 0 |
| 3.75 | 0 | 0.31 | 2.76 | 2.54 | 0.36 | 0 | 0 | 0 | 0 | 0 |
| 3.85 | 0 | 0.11 | 2.88 | 2.36 | 0.90 | 0 | 0 | 0 | 0.24 | 0 |
| 3.95 | 0 | 0.02 | 2.43 | 2.08 | 1.24 | 0.02 | 0 | 0 | 5.78 | 0 |
| 4.05 | 0 | 0.03 | 1.83 | 1.69 | 0.79 | 0.13 | 0.04 | 0 | 19.97 | 0 |
| 4.15 | 0 | 0.10 | 1.05 | 1.18 | 0.88 | 0.50 | 0.17 | 0 | 11.35 | 0 |
| 4.25 | 0 | 0.33 | 0.39 | 0.54 | 0.97 | 1.57 | 0.68 | 0 | 1.45 | 0 |
| 4.35 | 0 | 0.70 | 0.11 | 0.19 | 0.63 | 3.23 | 1.92 | 0 | 0.04 | 0 |
| 4.45 | 0 | 1.26 | 0.02 | 0.03 | 0.37 | 4.63 | 3.62 | 0 | 0 | 0 |
| 4.55 | 0 | 1.57 | 0 | 0 | 0.43 | 4.88 | 4.71 | 0 | 0 | 0 |
| 4.65 | 0 | 1.70 | 0 | 0 | 0.75 | 3.59 | 4.44 | 0 | 0 | 0 |
| 4.75 | 0 | 1.61 | 0 | 0 | 1.25 | 1.80 | 2.85 | 0 | 0 | 0 |
| 4.85 | 0 | 1.52 | 0 | 0 | 1.78 | 0.60 | 1.39 | 0 | 0 | 0 |
| 4.95 | 0 | 1.38 | 0 | 0 | 2.06 | 0.13 | 0.46 | 0 | 0 | 0 |
| 5.05 | 0 | 1.32 | 0 | 0 | 1.97 | 0.02 | 0.11 | 0 | 0 | 0 |
| 5.15 | 0 | 1.31 | 0 | 0 | 1.52 | 0 | 0.02 | 0 | 0 | 0 |
| 5.25 | 0 | 1.23 | 0 | 0 | 1.05 | 0 | 0 | 0.01 | 0 | 0 |
| 5.35 | 0 | 1.19 | 0 | 0 | 0.67 | 0 | 0 | 0.09 | 0 | 0.02 |
| 5.45 | 0.01 | 1.00 | 0 | 0 | 0.59 | 0 | 0.01 | 0.59 | 0 | 0.33 |
| 5.55 | 0 | 0.82 | 0 | 0 | 0.87 | 0.02 | 0.04 | 3.10 | 0 | 2.61 |
| 5.65 | 0.03 | 0.66 | 0 | 0 | 1.18 | 0.10 | 0.18 | 8.94 | 0 | 9.11 |
| 5.75 | 0.05 | 0.58 | 0.01 | 0.02 | 1.33 | 0.34 | 0.59 | 12.44 | 0 | 13.76 |
| 5.85 | 0.11 | 0.57 | 0.05 | 0.07 | 1.14 | 0.98 | 1.24 | 9.45 | 0 | 9.62 |
| 5.95 | 0.31 | 0.65 | 0.18 | 0.25 | 0.81 | 2.57 | 2.03 | 3.53 | 0 | 2.98 |

At 575 K:

| r (Å) | O–O | O–F | O–Mn | O–Sn | F–F | F–Mn | F–Sn | Mn–Mn | Mn–Sn | Sn–Sn |
| --- | --- | --- | --- | --- | --- | --- | --- | --- | --- | --- |
| 1.15 | 39.46 | 0 | 0 | 0 | 0 | 0 | 0 | 0 | 0 | 0 |
| 1.25 | 35.38 | 0 | 0 | 0 | 0 | 0 | 0 | 0 | 0 | 0 |
| 1.35 | 0 | 0 | 0 | 0 | 0 | 0 | 0 | 0 | 0 | 0 |
| 1.45 | 0 | 0 | 0 | 0 | 0 | 0 | 0 | 0 | 0 | 0 |
| 1.55 | 0 | 0 | 0 | 0 | 0 | 0 | 0 | 0 | 0 | 0 |
| 1.65 | 0 | 0 | 0 | 0 | 0 | 0 | 0 | 0 | 0 | 0 |
| 1.75 | 0 | 0 | 0 | 0 | 0 | 0 | 0 | 0 | 0 | 0 |
| 1.85 | 0 | 0 | 0 | 0 | 0 | 0.05 | 3.16 | 0 | 0 | 0 |
| 1.95 | 0 | 0 | 0 | 0 | 0 | 1.68 | 17.30 | 0 | 0 | 0 |
| 2.05 | 0 | 0 | 0 | 0 | 0 | 7.10 | 6.87 | 0 | 0 | 0 |
| 2.15 | 0 | 0.02 | 0 | 0 | 0 | 8.51 | 0.46 | 0 | 0 | 0 |
| 2.25 | 0 | 0.30 | 0 | 0 | 0 | 4.52 | 0 | 0 | 0 | 0 |
| 2.35 | 0 | 1.01 | 0.01 | 0 | 0.05 | 1.28 | 0 | 0 | 0 | 0 |
| 2.45 | 0 | 2.11 | 0.08 | 0 | 0.33 | 0.29 | 0 | 0 | 0 | 0 |
| 2.55 | 0 | 2.98 | 0.14 | 0 | 1.13 | 0.02 | 0 | 0 | 0 | 0 |
| 2.65 | 0 | 3.10 | 0.36 | 0.03 | 2.30 | 0.01 | 0 | 0 | 0 | 0 |
| 2.75 | 0 | 2.75 | 0.95 | 0.14 | 3.23 | 0 | 0 | 0 | 0 | 0 |
| 2.85 | 0 | 2.45 | 1.43 | 0.68 | 3.22 | 0 | 0 | 0 | 0 | 0 |
| 2.95 | 0 | 1.93 | 1.66 | 1.54 | 2.58 | 0 | 0 | 0 | 0 | 0 |
| 3.05 | 0 | 1.62 | 2.61 | 2.87 | 1.81 | 0 | 0 | 0 | 0 | 0 |
| 3.15 | 0 | 1.38 | 2.67 | 3.55 | 1.20 | 0 | 0 | 0 | 0 | 0 |
| 3.25 | 0 | 1.23 | 2.74 | 3.66 | 0.77 | 0 | 0 | 0 | 0 | 0 |
| 3.35 | 0 | 1.11 | 3.09 | 3.47 | 0.47 | 0 | 0 | 0 | 0 | 0 |
| 3.45 | 0 | 1.05 | 2.57 | 3.21 | 0.29 | 0 | 0 | 0 | 0 | 0 |
| 3.55 | 0 | 0.88 | 2.77 | 2.73 | 0.24 | 0 | 0 | 0 | 0 | 0 |
| 3.65 | 0 | 0.67 | 2.75 | 2.66 | 0.28 | 0 | 0 | 0 | 0 | 0 |
| 3.75 | 0 | 0.39 | 2.67 | 2.29 | 0.42 | 0.02 | 0 | 0 | 0.07 | 0 |
| 3.85 | 0 | 0.19 | 2.59 | 2.16 | 0.82 | 0.04 | 0.01 | 0 | 1.27 | 0 |
| 3.95 | 0 | 0.11 | 2.00 | 1.87 | 1.05 | 0.16 | 0.04 | 0 | 7.68 | 0 |
| 4.05 | 0 | 0.14 | 1.75 | 1.58 | 0.80 | 0.43 | 0.16 | 0 | 14.69 | 0 |
| 4.15 | 0 | 0.23 | 1.10 | 1.20 | 0.79 | 0.99 | 0.50 | 0 | 10.85 | 0 |
| 4.25 | 0 | 0.47 | 0.69 | 0.68 | 0.85 | 1.90 | 1.23 | 0 | 3.61 | 0 |
| 4.35 | 0 | 0.82 | 0.32 | 0.36 | 0.74 | 3.00 | 2.14 | 0 | 0.63 | 0 |
| 4.45 | 0 | 1.09 | 0.13 | 0.14 | 0.66 | 3.71 | 3.13 | 0 | 0.05 | 0 |
| 4.55 | 0 | 1.38 | 0.03 | 0.04 | 0.72 | 3.80 | 3.64 | 0 | 0.02 | 0 |
| 4.65 | 0 | 1.53 | 0.02 | 0 | 0.93 | 3.21 | 3.57 | 0 | 0 | 0 |
| 4.75 | 0 | 1.55 | 0 | 0 | 1.21 | 2.10 | 2.73 | 0 | 0 | 0 |
| 4.85 | 0 | 1.49 | 0 | 0 | 1.49 | 1.13 | 1.75 | 0 | 0 | 0 |
| 4.95 | 0 | 1.43 | 0 | 0 | 1.66 | 0.46 | 0.94 | 0 | 0 | 0 |
| 5.05 | 0 | 1.36 | 0 | 0 | 1.57 | 0.16 | 0.40 | 0.01 | 0 | 0 |
| 5.15 | 0 | 1.28 | 0 | 0 | 1.41 | 0.04 | 0.15 | 0.02 | 0 | 0.01 |
| 5.25 | 0 | 1.24 | 0 | 0 | 1.17 | 0.01 | 0.05 | 0.16 | 0 | 0.04 |
| 5.35 | 0 | 1.14 | 0 | 0 | 0.96 | 0.02 | 0.03 | 0.48 | 0 | 0.30 |
| 5.45 | 0 | 1.01 | 0 | 0 | 0.89 | 0.04 | 0.06 | 1.65 | 0 | 1.20 |
| 5.55 | 0.02 | 0.85 | 0 | 0 | 0.96 | 0.12 | 0.17 | 4.32 | 0 | 3.80 |
| 5.65 | 0.06 | 0.73 | 0.01 | 0.03 | 1.06 | 0.30 | 0.40 | 7.58 | 0 | 8.26 |
| 5.75 | 0.10 | 0.65 | 0.05 | 0.11 | 1.07 | 0.64 | 0.80 | 9.20 | 0 | 10.19 |
| 5.85 | 0.23 | 0.64 | 0.18 | 0.20 | 1.01 | 1.29 | 1.26 | 7.83 | 0 | 8.45 |
| 5.95 | 0.41 | 0.69 | 0.35 | 0.43 | 0.89 | 2.25 | 1.79 | 4.90 | 0 | 4.58 |

At 850 K:

| r (Å) | O–O | O–F | O–Mn | O–Sn | F–F | F–Mn | F–Sn | Mn–Mn | Mn–Sn | Sn–Sn |
| --- | --- | --- | --- | --- | --- | --- | --- | --- | --- | --- |
| 1.15 | 38.09 | 0 | 0 | 0 | 0 | 0 | 0 | 0 | 0 | 0 |
| 1.25 | 36.91 | 0 | 0 | 0 | 0 | 0 | 0 | 0 | 0 | 0 |
| 1.35 | 0 | 0 | 0 | 0 | 0 | 0 | 0 | 0 | 0 | 0 |
| 1.45 | 0 | 0 | 0 | 0 | 0 | 0 | 0 | 0 | 0 | 0 |
| 1.55 | 0 | 0 | 0 | 0 | 0 | 0 | 0 | 0 | 0 | 0 |
| 1.65 | 0 | 0 | 0 | 0 | 0 | 0 | 0 | 0 | 0 | 0 |
| 1.75 | 0 | 0 | 0 | 0 | 0 | 0 | 0.04 | 0 | 0 | 0 |
| 1.85 | 0 | 0 | 0 | 0 | 0 | 0.24 | 4.03 | 0 | 0 | 0 |
| 1.95 | 0 | 0 | 0 | 0 | 0 | 2.54 | 14.67 | 0 | 0 | 0 |
| 2.05 | 0 | 0.01 | 0 | 0 | 0 | 6.11 | 7.81 | 0 | 0 | 0 |
| 2.15 | 0 | 0.13 | 0.01 | 0 | 0 | 6.86 | 1.21 | 0 | 0 | 0 |
| 2.25 | 0 | 0.48 | 0 | 0 | 0.02 | 4.25 | 0.08 | 0 | 0 | 0 |
| 2.35 | 0 | 1.32 | 0.02 | 0 | 0.16 | 2.15 | 0 | 0 | 0 | 0 |
| 2.45 | 0 | 2.07 | 0.24 | 0.01 | 0.57 | 0.78 | 0 | 0 | 0 | 0 |
| 2.55 | 0 | 2.62 | 0.28 | 0.01 | 1.34 | 0.27 | 0 | 0 | 0 | 0 |
| 2.65 | 0 | 2.82 | 0.62 | 0.12 | 2.20 | 0.07 | 0 | 0 | 0 | 0 |
| 2.75 | 0 | 2.66 | 0.82 | 0.38 | 2.83 | 0.02 | 0 | 0 | 0 | 0 |
| 2.85 | 0 | 2.23 | 1.31 | 0.96 | 2.78 | 0.01 | 0 | 0 | 0 | 0 |
| 2.95 | 0 | 1.94 | 1.86 | 1.63 | 2.44 | 0 | 0 | 0 | 0 | 0 |
| 3.05 | 0 | 1.65 | 2.26 | 2.50 | 1.77 | 0 | 0 | 0 | 0 | 0 |
| 3.15 | 0 | 1.47 | 2.48 | 3.08 | 1.30 | 0 | 0 | 0 | 0 | 0 |
| 3.25 | 0 | 1.32 | 2.57 | 3.40 | 0.88 | 0 | 0 | 0 | 0 | 0 |
| 3.35 | 0 | 1.12 | 2.90 | 3.42 | 0.62 | 0 | 0 | 0 | 0 | 0 |
| 3.45 | 0 | 1.05 | 2.76 | 3.12 | 0.44 | 0 | 0 | 0 | 0 | 0 |
| 3.55 | 0 | 0.87 | 2.87 | 3.00 | 0.34 | 0.01 | 0 | 0 | 0.01 | 0 |
| 3.65 | 0 | 0.62 | 2.71 | 2.78 | 0.34 | 0.02 | 0 | 0 | 0.06 | 0 |
| 3.75 | 0 | 0.41 | 2.61 | 2.28 | 0.48 | 0.05 | 0.01 | 0 | 0.36 | 0 |
| 3.85 | 0 | 0.30 | 2.40 | 2.09 | 0.79 | 0.15 | 0.04 | 0 | 2.56 | 0 |
| 3.95 | 0 | 0.22 | 1.93 | 1.96 | 0.92 | 0.31 | 0.11 | 0 | 7.69 | 0 |
| 4.05 | 0 | 0.22 | 1.82 | 1.45 | 0.82 | 0.69 | 0.33 | 0 | 11.60 | 0 |
| 4.15 | 0 | 0.33 | 1.16 | 1.14 | 0.74 | 1.22 | 0.71 | 0 | 9.32 | 0 |
| 4.25 | 0 | 0.53 | 0.77 | 0.76 | 0.78 | 1.97 | 1.36 | 0 | 4.90 | 0 |
| 4.35 | 0 | 0.75 | 0.41 | 0.44 | 0.79 | 2.62 | 2.10 | 0 | 1.82 | 0 |
| 4.45 | 0 | 1.05 | 0.24 | 0.26 | 0.80 | 3.15 | 2.66 | 0 | 0.49 | 0 |
| 4.55 | 0 | 1.25 | 0.10 | 0.10 | 0.87 | 3.24 | 3.12 | 0 | 0.13 | 0 |
| 4.65 | 0 | 1.42 | 0.05 | 0.05 | 0.97 | 2.90 | 3.12 | 0 | 0.01 | 0 |
| 4.75 | 0 | 1.48 | 0.01 | 0.01 | 1.17 | 2.13 | 2.61 | 0 | 0.02 | 0 |
| 4.85 | 0 | 1.47 | 0.01 | 0.01 | 1.34 | 1.39 | 1.91 | 0 | 0 | 0 |
| 4.95 | 0.01 | 1.45 | 0 | 0 | 1.43 | 0.79 | 1.23 | 0.01 | 0 | 0 |
| 5.05 | 0 | 1.41 | 0 | 0 | 1.43 | 0.37 | 0.65 | 0.03 | 0 | 0 |
| 5.15 | 0.01 | 1.30 | 0 | 0 | 1.32 | 0.17 | 0.33 | 0.07 | 0 | 0.02 |
| 5.25 | 0 | 1.19 | 0 | 0 | 1.22 | 0.06 | 0.15 | 0.30 | 0 | 0.14 |
| 5.35 | 0 | 1.15 | 0 | 0 | 1.10 | 0.06 | 0.11 | 0.88 | 0 | 0.49 |
| 5.45 | 0 | 1.00 | 0 | 0.01 | 1.02 | 0.09 | 0.15 | 2.35 | 0 | 1.64 |
| 5.55 | 0.05 | 0.88 | 0.02 | 0.04 | 1.00 | 0.22 | 0.28 | 4.29 | 0 | 4.25 |
| 5.65 | 0.10 | 0.80 | 0.07 | 0.05 | 1.02 | 0.39 | 0.52 | 6.31 | 0 | 6.88 |
| 5.75 | 0.13 | 0.75 | 0.13 | 0.16 | 1.02 | 0.77 | 0.83 | 7.60 | 0 | 8.83 |
| 5.85 | 0.30 | 0.70 | 0.21 | 0.31 | 0.97 | 1.28 | 1.17 | 6.91 | 0 | 7.70 |
| 5.95 | 0.41 | 0.72 | 0.44 | 0.52 | 0.92 | 1.95 | 1.65 | 5.37 | 0 | 5.14 |

At 1150 K:

| r (Å) | O–O | O–F | O–Mn | O–Sn | F–F | F–Mn | F–Sn | Mn–Mn | Mn–Sn | Sn–Sn |
| --- | --- | --- | --- | --- | --- | --- | --- | --- | --- | --- |
| 1.15 | 38.66 | 0 | 0 | 0 | 0 | 0 | 0 | 0 | 0 | 0 |
| 1.25 | 36.47 | 0 | 0 | 0 | 0 | 0 | 0 | 0 | 0 | 0 |
| 1.35 | 0.47 | 0 | 0 | 0 | 0 | 0 | 0 | 0 | 0 | 0 |
| 1.45 | 0 | 0 | 0 | 0 | 0 | 0 | 0 | 0 | 0 | 0 |
| 1.55 | 0 | 0 | 0 | 0 | 0 | 0 | 0 | 0 | 0 | 0 |
| 1.65 | 0 | 0 | 0 | 0 | 0 | 0 | 0 | 0 | 0 | 0 |
| 1.75 | 0 | 0 | 0 | 0 | 0 | 0 | 0.18 | 0 | 0 | 0 |
| 1.85 | 0 | 0 | 0 | 0 | 0 | 0.53 | 4.68 | 0 | 0 | 0 |
| 1.95 | 0 | 0.01 | 0 | 0 | 0 | 2.97 | 12.65 | 0 | 0 | 0 |
| 2.05 | 0 | 0.04 | 0.02 | 0 | 0 | 5.17 | 8.07 | 0 | 0 | 0 |
| 2.15 | 0 | 0.24 | 0.03 | 0 | 0.01 | 5.70 | 1.91 | 0 | 0 | 0 |
| 2.25 | 0 | 0.71 | 0.13 | 0 | 0.07 | 4.22 | 0.31 | 0 | 0 | 0 |
| 2.35 | 0 | 1.42 | 0.12 | 0.02 | 0.27 | 2.33 | 0.04 | 0 | 0 | 0 |
| 2.45 | 0 | 1.97 | 0.39 | 0 | 0.77 | 1.22 | 0 | 0 | 0 | 0 |
| 2.55 | 0 | 2.47 | 0.48 | 0.04 | 1.44 | 0.54 | 0 | 0 | 0 | 0 |
| 2.65 | 0.02 | 2.44 | 0.63 | 0.17 | 2.18 | 0.23 | 0 | 0 | 0 | 0 |
| 2.75 | 0.02 | 2.39 | 1.06 | 0.47 | 2.57 | 0.11 | 0 | 0 | 0 | 0 |
| 2.85 | 0.07 | 2.27 | 1.27 | 0.94 | 2.50 | 0.04 | 0 | 0 | 0 | 0 |
| 2.95 | 0.05 | 1.87 | 1.78 | 1.43 | 2.16 | 0.01 | 0 | 0 | 0 | 0 |
| 3.05 | 0.03 | 1.69 | 2.16 | 2.49 | 1.71 | 0.01 | 0 | 0 | 0 | 0 |
| 3.15 | 0.07 | 1.52 | 2.36 | 2.98 | 1.36 | 0 | 0 | 0 | 0 | 0 |
| 3.25 | 0.06 | 1.32 | 2.46 | 2.93 | 0.96 | 0 | 0 | 0 | 0 | 0 |
| 3.35 | 0.06 | 1.10 | 2.91 | 3.23 | 0.73 | 0.01 | 0 | 0 | 0 | 0 |
| 3.45 | 0.07 | 1.04 | 2.69 | 3.27 | 0.54 | 0.02 | 0 | 0 | 0 | 0 |
| 3.55 | 0.14 | 0.88 | 2.78 | 3.00 | 0.47 | 0.02 | 0.01 | 0 | 0.02 | 0 |
| 3.65 | 0.08 | 0.71 | 2.42 | 2.75 | 0.42 | 0.06 | 0.02 | 0 | 0.12 | 0 |
| 3.75 | 0.08 | 0.49 | 2.42 | 2.54 | 0.53 | 0.16 | 0.04 | 0 | 0.95 | 0 |
| 3.85 | 0.06 | 0.38 | 2.34 | 1.89 | 0.76 | 0.29 | 0.12 | 0 | 3.40 | 0 |
| 3.95 | 0.11 | 0.31 | 1.94 | 1.83 | 0.89 | 0.53 | 0.26 | 0 | 7.18 | 0 |
| 4.05 | 0.13 | 0.34 | 1.51 | 1.49 | 0.80 | 0.88 | 0.51 | 0 | 9.25 | 0 |
| 4.15 | 0.10 | 0.43 | 1.23 | 1.20 | 0.75 | 1.34 | 0.95 | 0 | 8.41 | 0 |
| 4.25 | 0.07 | 0.56 | 0.95 | 0.78 | 0.80 | 1.86 | 1.42 | 0 | 5.51 | 0 |
| 4.35 | 0.06 | 0.73 | 0.62 | 0.58 | 0.84 | 2.36 | 1.96 | 0 | 2.37 | 0 |
| 4.45 | 0.08 | 0.95 | 0.40 | 0.35 | 0.87 | 2.71 | 2.40 | 0 | 1.19 | 0 |
| 4.55 | 0.09 | 1.17 | 0.17 | 0.23 | 0.94 | 2.79 | 2.60 | 0 | 0.38 | 0 |
| 4.65 | 0.10 | 1.30 | 0.11 | 0.10 | 1.04 | 2.52 | 2.60 | 0 | 0.16 | 0 |
| 4.75 | 0.13 | 1.39 | 0.07 | 0.06 | 1.12 | 2.05 | 2.30 | 0.02 | 0.06 | 0 |
| 4.85 | 0.10 | 1.44 | 0.03 | 0.01 | 1.21 | 1.53 | 1.91 | 0.01 | 0.02 | 0.01 |
| 4.95 | 0.13 | 1.39 | 0.01 | 0.01 | 1.29 | 1.02 | 1.40 | 0.02 | 0 | 0.01 |
| 5.05 | 0.20 | 1.38 | 0.01 | 0.01 | 1.29 | 0.64 | 0.92 | 0.12 | 0 | 0.04 |
| 5.15 | 0.13 | 1.29 | 0 | 0 | 1.25 | 0.33 | 0.59 | 0.36 | 0 | 0.09 |
| 5.25 | 0.23 | 1.19 | 0 | 0.02 | 1.19 | 0.22 | 0.37 | 0.77 | 0 | 0.50 |
| 5.35 | 0.27 | 1.12 | 0.02 | 0.02 | 1.15 | 0.17 | 0.28 | 1.59 | 0 | 0.97 |
| 5.45 | 0.22 | 1.04 | 0.02 | 0.04 | 1.09 | 0.21 | 0.33 | 2.65 | 0 | 2.43 |
| 5.55 | 0.30 | 0.93 | 0.07 | 0.09 | 1.05 | 0.34 | 0.41 | 4.03 | 0 | 4.17 |
| 5.65 | 0.36 | 0.87 | 0.09 | 0.12 | 1.01 | 0.51 | 0.60 | 5.30 | 0 | 5.90 |
| 5.75 | 0.36 | 0.78 | 0.21 | 0.21 | 0.98 | 0.88 | 0.84 | 5.97 | 0 | 6.65 |
| 5.85 | 0.42 | 0.80 | 0.33 | 0.43 | 0.97 | 1.26 | 1.13 | 5.69 | 0 | 6.36 |
| 5.95 | 0.61 | 0.75 | 0.57 | 0.56 | 0.96 | 1.70 | 1.43 | 4.84 | 0 | 5.40 |

At 1425 K:

| r (Å) | O–O | O–F | O–Mn | O–Sn | F–F | F–Mn | F–Sn | Mn–Mn | Mn–Sn | Sn–Sn |
| --- | --- | --- | --- | --- | --- | --- | --- | --- | --- | --- |
| 1.15 | 36.14 | 0 | 0 | 0 | 0 | 0 | 0 | 0 | 0 | 0 |
| 1.25 | 37.96 | 0 | 0 | 0 | 0 | 0 | 0 | 0 | 0 | 0 |
| 1.35 | 2.05 | 0 | 0 | 0 | 0 | 0 | 0 | 0 | 0 | 0 |
| 1.45 | 0 | 0 | 0 | 0 | 0 | 0 | 0 | 0 | 0 | 0 |
| 1.55 | 0 | 0 | 0 | 0 | 0 | 0 | 0 | 0 | 0 | 0 |
| 1.65 | 0 | 0 | 0 | 0 | 0 | 0 | 0 | 0 | 0 | 0 |
| 1.75 | 0 | 0 | 0 | 0 | 0 | 0.07 | 0.36 | 0 | 0 | 0 |
| 1.85 | 0 | 0 | 0 | 0 | 0 | 0.73 | 4.85 | 0 | 0 | 0 |
| 1.95 | 0 | 0 | 0 | 0 | 0 | 3.09 | 11.52 | 0 | 0 | 0 |
| 2.05 | 0 | 0.11 | 0.10 | 0 | 0 | 4.73 | 7.92 | 0 | 0 | 0 |
| 2.15 | 0 | 0.35 | 0.12 | 0 | 0.03 | 4.92 | 2.62 | 0 | 0 | 0 |
| 2.25 | 0 | 0.81 | 0.05 | 0 | 0.13 | 3.76 | 0.56 | 0 | 0 | 0 |
| 2.35 | 0.02 | 1.35 | 0.24 | 0.03 | 0.39 | 2.40 | 0.13 | 0 | 0 | 0 |
| 2.45 | 0.05 | 1.88 | 0.43 | 0.03 | 0.87 | 1.47 | 0.02 | 0 | 0 | 0 |
| 2.55 | 0.11 | 2.26 | 0.59 | 0.15 | 1.51 | 0.81 | 0.01 | 0 | 0 | 0 |
| 2.65 | 0.08 | 2.25 | 0.86 | 0.18 | 2.06 | 0.38 | 0 | 0 | 0 | 0 |
| 2.75 | 0.07 | 2.30 | 1.07 | 0.53 | 2.27 | 0.25 | 0 | 0 | 0 | 0 |
| 2.85 | 0.15 | 2.12 | 1.32 | 0.94 | 2.31 | 0.14 | 0 | 0 | 0 | 0 |
| 2.95 | 0.13 | 1.83 | 1.56 | 1.35 | 2.06 | 0.08 | 0 | 0 | 0 | 0 |
| 3.05 | 0.18 | 1.65 | 1.96 | 2.07 | 1.71 | 0.05 | 0 | 0 | 0 | 0 |
| 3.15 | 0.14 | 1.46 | 2.25 | 2.54 | 1.36 | 0.03 | 0 | 0 | 0.01 | 0 |
| 3.25 | 0.12 | 1.36 | 2.42 | 2.99 | 1.04 | 0.03 | 0.01 | 0 | 0 | 0 |
| 3.35 | 0.27 | 1.20 | 2.57 | 3.20 | 0.79 | 0.03 | 0.01 | 0 | 0.01 | 0 |
| 3.45 | 0.21 | 1.07 | 2.68 | 2.98 | 0.66 | 0.03 | 0.01 | 0 | 0 | 0 |
| 3.55 | 0.22 | 0.93 | 2.73 | 2.96 | 0.55 | 0.06 | 0.02 | 0 | 0.13 | 0 |
| 3.65 | 0.27 | 0.76 | 2.60 | 2.68 | 0.49 | 0.14 | 0.04 | 0 | 0.36 | 0 |
| 3.75 | 0.33 | 0.57 | 2.42 | 2.57 | 0.59 | 0.24 | 0.09 | 0 | 1.22 | 0 |
| 3.85 | 0.23 | 0.47 | 2.09 | 2.25 | 0.76 | 0.41 | 0.18 | 0 | 3.75 | 0 |
| 3.95 | 0.27 | 0.40 | 1.82 | 1.78 | 0.86 | 0.65 | 0.37 | 0 | 6.54 | 0 |
| 4.05 | 0.28 | 0.39 | 1.55 | 1.47 | 0.82 | 0.99 | 0.63 | 0 | 7.98 | 0 |
| 4.15 | 0.31 | 0.46 | 1.15 | 1.18 | 0.78 | 1.35 | 1.00 | 0 | 7.50 | 0 |
| 4.25 | 0.23 | 0.56 | 1.03 | 1.00 | 0.79 | 1.79 | 1.35 | 0 | 5.44 | 0 |
| 4.35 | 0.23 | 0.76 | 0.71 | 0.59 | 0.84 | 2.15 | 1.78 | 0 | 2.93 | 0 |
| 4.45 | 0.21 | 0.92 | 0.51 | 0.44 | 0.90 | 2.36 | 2.14 | 0 | 1.61 | 0 |
| 4.55 | 0.24 | 1.01 | 0.32 | 0.38 | 0.94 | 2.43 | 2.27 | 0 | 0.86 | 0 |
| 4.65 | 0.26 | 1.23 | 0.23 | 0.19 | 1.00 | 2.22 | 2.32 | 0 | 0.44 | 0.01 |
| 4.75 | 0.16 | 1.29 | 0.15 | 0.10 | 1.10 | 1.96 | 2.16 | 0.02 | 0.23 | 0 |
| 4.85 | 0.30 | 1.38 | 0.07 | 0.06 | 1.14 | 1.62 | 1.88 | 0.03 | 0.11 | 0.01 |
| 4.95 | 0.26 | 1.35 | 0.05 | 0.03 | 1.19 | 1.18 | 1.49 | 0.11 | 0.07 | 0.05 |
| 5.05 | 0.29 | 1.34 | 0.03 | 0.01 | 1.21 | 0.78 | 1.12 | 0.25 | 0.01 | 0.14 |
| 5.15 | 0.36 | 1.31 | 0.02 | 0.03 | 1.22 | 0.55 | 0.78 | 0.55 | 0.01 | 0.26 |
| 5.25 | 0.37 | 1.25 | 0.04 | 0.04 | 1.18 | 0.39 | 0.59 | 1.01 | 0 | 0.72 |
| 5.35 | 0.41 | 1.17 | 0.04 | 0.03 | 1.14 | 0.30 | 0.46 | 1.68 | 0 | 1.38 |
| 5.45 | 0.37 | 1.04 | 0.05 | 0.05 | 1.12 | 0.35 | 0.44 | 2.63 | 0 | 2.39 |
| 5.55 | 0.52 | 0.96 | 0.11 | 0.13 | 1.06 | 0.41 | 0.53 | 3.73 | 0 | 3.80 |
| 5.65 | 0.55 | 0.91 | 0.16 | 0.18 | 1.06 | 0.61 | 0.66 | 4.62 | 0 | 4.97 |
| 5.75 | 0.50 | 0.86 | 0.23 | 0.32 | 1.02 | 0.88 | 0.83 | 4.96 | 0 | 5.60 |
| 5.85 | 0.59 | 0.79 | 0.35 | 0.50 | 0.99 | 1.18 | 1.06 | 5.13 | 0 | 5.75 |
| 5.95 | 0.75 | 0.79 | 0.55 | 0.55 | 0.98 | 1.44 | 1.31 | 4.59 | 0 | 5.10 |

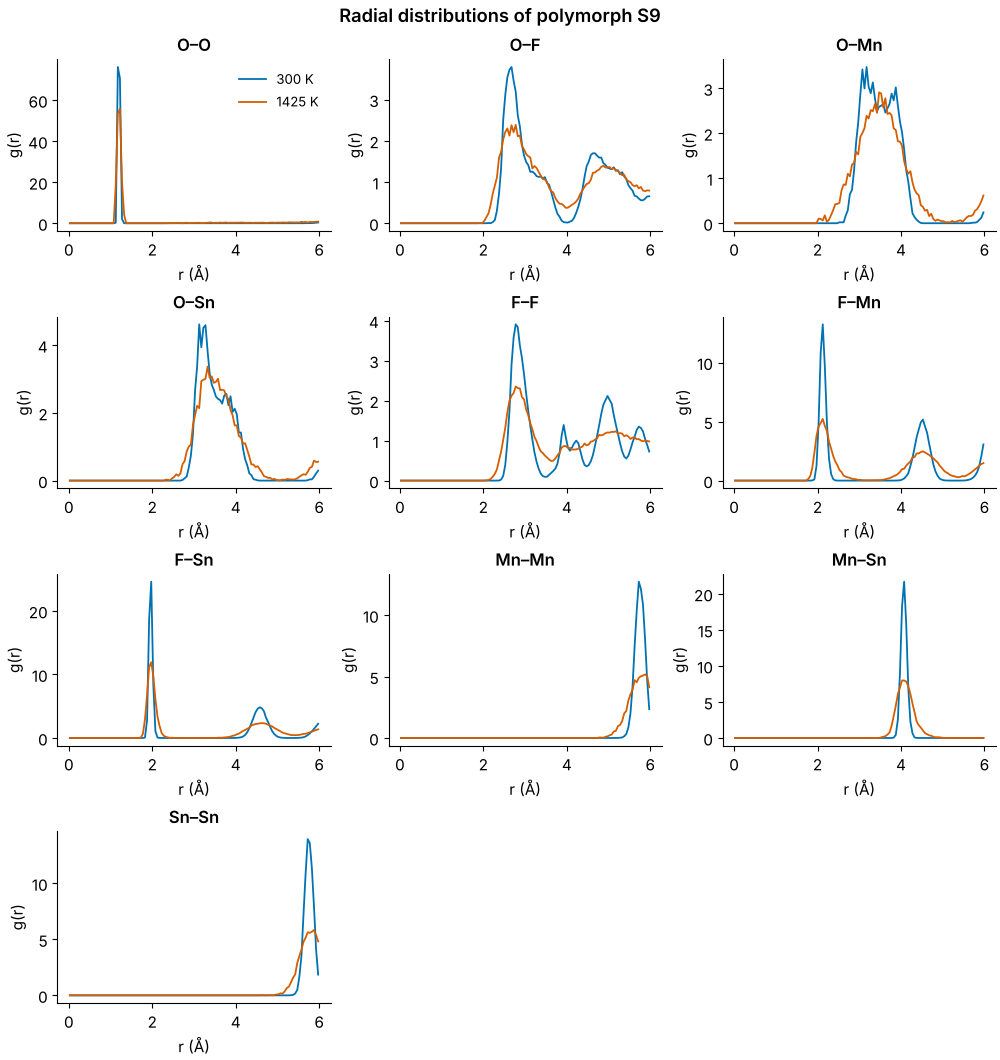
The radial distribution of each pair of elements in polymorph S9, at 300 and 1425 K.

The number of neighbours is the integral of 4πr²ρ g(r) out to the minimum after the first peak, on the finer steps. A peak under 0.8 doesn't count, and a pair is left out unless g(r), smoothed, then falls to under 1 and under 0.6 of the peak within the range gathered.

| T (K) | Pair | Peak (Å) | Height | Minimum (Å) | Of the second round the first | Of the first round the second |
| --- | --- | --- | --- | --- | --- | --- |
| 300 | O–O | 1.18 | 76.1 | 1.45 | 1.00 | 1.00 |
| 575 | O–O | 1.18 | 76.6 | 1.45 | 1.00 | 1.00 |
| 850 | O–O | 1.18 | 66.8 | 1.45 | 1.00 | 1.00 |
| 1150 | O–O | 1.18 | 67.8 | 1.50 | 1.00 | 1.00 |
| 1425 | O–O | 1.23 | 55.8 | 1.50 | 1.00 | 1.00 |
| 300 | O–F | 2.68 | 3.8 | 4.00 | 12.00 | 2.00 |
| 575 | O–F | 2.62 | 3.1 | 4.00 | 11.99 | 2.00 |
| 850 | O–F | 2.62 | 2.8 | 4.00 | 11.99 | 2.00 |
| 1150 | O–F | 2.58 | 2.5 | 4.00 | 11.97 | 1.99 |
| 1425 | O–F | 2.78 | 2.4 | 4.05 | 12.07 | 2.01 |
| 300 | O–Mn | 3.18 | 3.5 | 4.65 | 4.00 | 4.00 |
| 575 | O–Mn | 3.33 | 3.4 | 4.85 | 4.00 | 4.00 |
| 850 | O–Mn | 3.48 | 3.0 | 5.05 | 4.00 | 4.00 |
| 1150 | O–Mn | 3.38 | 2.9 | 5.20 | 4.00 | 4.00 |
| 1425 | O–Mn | 3.48 | 2.9 | 5.15 | 4.00 | 4.00 |
| 300 | O–Sn | 3.12 | 4.6 | 4.70 | 4.00 | 4.00 |
| 575 | O–Sn | 3.28 | 3.8 | 4.95 | 4.00 | 4.00 |
| 850 | O–Sn | 3.43 | 3.6 | 5.05 | 4.00 | 4.00 |
| 1150 | O–Sn | 3.43 | 3.3 | 5.15 | 4.00 | 4.00 |
| 1425 | O–Sn | 3.33 | 3.4 | 5.10 | 4.00 | 4.00 |
| 300 | F–F | 2.78 | 3.9 | 3.50 | 8.03 | 8.03 |
| 575 | F–F | 2.78 | 3.3 | 3.55 | 8.12 | 8.12 |
| 850 | F–F | 2.83 | 2.9 | 3.65 | 8.36 | 8.36 |
| 1150 | F–F | 2.73 | 2.6 | 3.65 | 8.38 | 8.38 |
| 1425 | F–F | 2.78 | 2.4 | 3.65 | 8.32 | 8.32 |
| 300 | F–Mn | 2.12 | 13.2 | 2.65 | 1.00 | 6.00 |
| 575 | F–Mn | 2.12 | 9.2 | 2.95 | 1.00 | 6.00 |
| 850 | F–Mn | 2.12 | 7.1 | 3.35 | 1.00 | 6.00 |
| 1150 | F–Mn | 2.12 | 5.9 | 3.25 | 1.00 | 6.00 |
| 1425 | F–Mn | 2.12 | 5.2 | 3.20 | 1.00 | 5.99 |
| 300 | F–Sn | 1.98 | 24.6 | 2.30 | 1.00 | 6.00 |
| 575 | F–Sn | 1.98 | 18.8 | 2.40 | 1.00 | 6.00 |
| 850 | F–Sn | 1.98 | 15.0 | 2.45 | 1.00 | 6.00 |
| 1150 | F–Sn | 1.98 | 13.1 | 2.60 | 1.00 | 6.00 |
| 1425 | F–Sn | 1.98 | 11.9 | 2.80 | 1.00 | 6.00 |
| 300 | Mn–Sn | 4.08 | 21.7 | 4.55 | 6.00 | 6.00 |
| 575 | Mn–Sn | 4.08 | 15.3 | 4.75 | 6.00 | 6.00 |
| 850 | Mn–Sn | 4.08 | 11.8 | 5.00 | 6.00 | 6.00 |
| 1150 | Mn–Sn | 4.08 | 9.8 | 5.10 | 6.00 | 6.00 |
| 1425 | Mn–Sn | 4.08 | 8.0 | 5.40 | 6.00 | 6.00 |

### Vibrational spectra

Each element's spectrum is the power of the Fourier transform of its velocities, in overlapping windows of 4 ps, with the frequencies corrected for the time step. For comparison the 864 harmonic modes of the same box were found at 0 K by finite displacements, up to 49.1 THz, and none is imaginary beyond 0.3i THz. The difference between the two is from expansion and anharmonic motion.

The spectrum of O in 1/THz, smoothed by a Gaussian of σ = 0.60 THz, up to 55.5 THz and without the empty rows:

| THz | Harmonic | 300 K | 575 K | 850 K | 1150 K | 1425 K |
| --- | --- | --- | --- | --- | --- | --- |
| 0.50 | 0.004 | 0.054 | 0.045 | 0.030 | 0.024 | 0.020 |
| 1.50 | 0.020 | 0.091 | 0.099 | 0.089 | 0.083 | 0.073 |
| 2.50 | 0.089 | 0.100 | 0.108 | 0.118 | 0.128 | 0.121 |
| 3.50 | 0.139 | 0.123 | 0.128 | 0.131 | 0.151 | 0.148 |
| 4.50 | 0.195 | 0.136 | 0.132 | 0.133 | 0.140 | 0.140 |
| 5.50 | 0.149 | 0.099 | 0.095 | 0.099 | 0.104 | 0.100 |
| 6.50 | 0.101 | 0.070 | 0.065 | 0.062 | 0.065 | 0.061 |
| 7.50 | 0.075 | 0.061 | 0.058 | 0.054 | 0.053 | 0.048 |
| 8.50 | 0.052 | 0.045 | 0.049 | 0.047 | 0.049 | 0.041 |
| 9.50 | 0.007 | 0.015 | 0.021 | 0.023 | 0.027 | 0.024 |
| 10.50 | 0.000 | 0.006 | 0.009 | 0.011 | 0.014 | 0.014 |
| 11.50 | 0.000 | 0.003 | 0.005 | 0.006 | 0.009 | 0.009 |
| 12.50 | 0.000 | 0.002 | 0.003 | 0.004 | 0.006 | 0.006 |
| 13.50 | 0.000 | 0.001 | 0.002 | 0.003 | 0.004 | 0.004 |
| 14.50 | 0.000 | 0.001 | 0.001 | 0.002 | 0.003 | 0.003 |
| 15.50 | 0.000 | 0.000 | 0.001 | 0.001 | 0.002 | 0.002 |
| 16.50 | 0.000 | 0.000 | 0.001 | 0.001 | 0.001 | 0.001 |
| 17.50 | 0.000 | 0.000 | 0.000 | 0.001 | 0.001 | 0.001 |
| 18.50 | 0.000 | 0.000 | 0.000 | 0.000 | 0.001 | 0.001 |
| 19.50 | 0.000 | 0.000 | 0.000 | 0.000 | 0.000 | 0.001 |
| 40.50 | 0.000 | 0.000 | 0.000 | 0.000 | 0.000 | 0.001 |
| 41.50 | 0.000 | 0.000 | 0.000 | 0.000 | 0.001 | 0.002 |
| 42.50 | 0.000 | 0.000 | 0.000 | 0.001 | 0.001 | 0.003 |
| 43.50 | 0.000 | 0.000 | 0.001 | 0.002 | 0.002 | 0.005 |
| 44.50 | 0.000 | 0.001 | 0.001 | 0.003 | 0.004 | 0.008 |
| 45.50 | 0.000 | 0.001 | 0.003 | 0.006 | 0.008 | 0.016 |
| 46.50 | 0.000 | 0.004 | 0.010 | 0.016 | 0.017 | 0.027 |
| 47.50 | 0.004 | 0.019 | 0.029 | 0.035 | 0.024 | 0.033 |
| 48.50 | 0.070 | 0.066 | 0.046 | 0.042 | 0.026 | 0.033 |
| 49.50 | 0.086 | 0.067 | 0.047 | 0.042 | 0.025 | 0.026 |
| 50.50 | 0.007 | 0.020 | 0.024 | 0.024 | 0.015 | 0.015 |
| 51.50 | 0.000 | 0.003 | 0.005 | 0.007 | 0.005 | 0.006 |
| 52.50 | 0.000 | 0.001 | 0.002 | 0.002 | 0.002 | 0.002 |
| 53.50 | 0.000 | 0.001 | 0.001 | 0.001 | 0.001 | 0.001 |
| 54.50 | 0.000 | 0.000 | 0.000 | 0.000 | 0.000 | 0.001 |

The spectrum of F in 1/THz, smoothed by a Gaussian of σ = 0.60 THz, up to 55.5 THz and without the empty rows:

| THz | Harmonic | 300 K | 575 K | 850 K | 1150 K | 1425 K |
| --- | --- | --- | --- | --- | --- | --- |
| 0.50 | 0.007 | 0.009 | 0.008 | 0.006 | 0.007 | 0.008 |
| 1.50 | 0.036 | 0.042 | 0.039 | 0.036 | 0.038 | 0.041 |
| 2.50 | 0.082 | 0.080 | 0.081 | 0.082 | 0.080 | 0.079 |
| 3.50 | 0.088 | 0.080 | 0.082 | 0.082 | 0.085 | 0.082 |
| 4.50 | 0.102 | 0.095 | 0.091 | 0.091 | 0.088 | 0.085 |
| 5.50 | 0.101 | 0.098 | 0.098 | 0.098 | 0.091 | 0.088 |
| 6.50 | 0.083 | 0.080 | 0.079 | 0.079 | 0.078 | 0.081 |
| 7.50 | 0.101 | 0.101 | 0.100 | 0.100 | 0.096 | 0.098 |
| 8.50 | 0.070 | 0.072 | 0.074 | 0.076 | 0.077 | 0.076 |
| 9.50 | 0.023 | 0.025 | 0.028 | 0.032 | 0.037 | 0.039 |
| 10.50 | 0.002 | 0.006 | 0.009 | 0.013 | 0.017 | 0.021 |
| 11.50 | 0.000 | 0.003 | 0.007 | 0.010 | 0.015 | 0.020 |
| 12.50 | 0.000 | 0.006 | 0.011 | 0.017 | 0.022 | 0.028 |
| 13.50 | 0.011 | 0.022 | 0.028 | 0.032 | 0.035 | 0.035 |
| 14.50 | 0.053 | 0.050 | 0.045 | 0.040 | 0.040 | 0.038 |
| 15.50 | 0.041 | 0.039 | 0.041 | 0.042 | 0.043 | 0.041 |
| 16.50 | 0.045 | 0.050 | 0.053 | 0.047 | 0.042 | 0.039 |
| 17.50 | 0.058 | 0.045 | 0.043 | 0.041 | 0.040 | 0.036 |
| 18.50 | 0.046 | 0.051 | 0.045 | 0.038 | 0.031 | 0.025 |
| 19.50 | 0.047 | 0.033 | 0.022 | 0.017 | 0.015 | 0.013 |
| 20.50 | 0.005 | 0.007 | 0.006 | 0.007 | 0.007 | 0.007 |
| 21.50 | 0.000 | 0.002 | 0.003 | 0.004 | 0.004 | 0.004 |
| 22.50 | 0.000 | 0.001 | 0.002 | 0.002 | 0.003 | 0.003 |
| 23.50 | 0.000 | 0.001 | 0.001 | 0.002 | 0.002 | 0.002 |
| 24.50 | 0.000 | 0.000 | 0.001 | 0.001 | 0.001 | 0.002 |
| 25.50 | 0.000 | 0.000 | 0.001 | 0.001 | 0.001 | 0.001 |
| 26.50 | 0.000 | 0.000 | 0.000 | 0.001 | 0.001 | 0.001 |
| 27.50 | 0.000 | 0.000 | 0.000 | 0.001 | 0.001 | 0.001 |
| 28.50 | 0.000 | 0.000 | 0.000 | 0.000 | 0.001 | 0.001 |
| 29.50 | 0.000 | 0.000 | 0.000 | 0.000 | 0.001 | 0.001 |

The spectrum of Mn in 1/THz, smoothed by a Gaussian of σ = 0.60 THz, up to 55.5 THz and without the empty rows:

| THz | Harmonic | 300 K | 575 K | 850 K | 1150 K | 1425 K |
| --- | --- | --- | --- | --- | --- | --- |
| 0.50 | 0.015 | 0.013 | 0.016 | 0.012 | 0.016 | 0.017 |
| 1.50 | 0.049 | 0.046 | 0.050 | 0.045 | 0.055 | 0.062 |
| 2.50 | 0.039 | 0.042 | 0.042 | 0.049 | 0.060 | 0.085 |
| 3.50 | 0.029 | 0.036 | 0.047 | 0.069 | 0.098 | 0.139 |
| 4.50 | 0.081 | 0.115 | 0.153 | 0.202 | 0.228 | 0.218 |
| 5.50 | 0.232 | 0.288 | 0.285 | 0.268 | 0.226 | 0.178 |
| 6.50 | 0.277 | 0.222 | 0.174 | 0.132 | 0.109 | 0.093 |
| 7.50 | 0.090 | 0.078 | 0.071 | 0.065 | 0.060 | 0.060 |
| 8.50 | 0.103 | 0.080 | 0.074 | 0.066 | 0.057 | 0.055 |
| 9.50 | 0.064 | 0.049 | 0.048 | 0.045 | 0.040 | 0.037 |
| 10.50 | 0.007 | 0.012 | 0.015 | 0.017 | 0.017 | 0.018 |
| 11.50 | 0.000 | 0.003 | 0.005 | 0.007 | 0.008 | 0.009 |
| 12.50 | 0.000 | 0.002 | 0.003 | 0.004 | 0.005 | 0.006 |
| 13.50 | 0.000 | 0.001 | 0.002 | 0.003 | 0.003 | 0.004 |
| 14.50 | 0.001 | 0.002 | 0.002 | 0.002 | 0.002 | 0.003 |
| 15.50 | 0.001 | 0.001 | 0.001 | 0.001 | 0.002 | 0.002 |
| 16.50 | 0.001 | 0.001 | 0.001 | 0.001 | 0.002 | 0.002 |
| 17.50 | 0.001 | 0.001 | 0.002 | 0.002 | 0.002 | 0.003 |
| 18.50 | 0.003 | 0.003 | 0.003 | 0.003 | 0.002 | 0.002 |
| 19.50 | 0.003 | 0.002 | 0.002 | 0.002 | 0.002 | 0.002 |
| 20.50 | 0.000 | 0.001 | 0.001 | 0.001 | 0.001 | 0.001 |
| 21.50 | 0.000 | 0.000 | 0.000 | 0.001 | 0.001 | 0.001 |
| 22.50 | 0.000 | 0.000 | 0.000 | 0.000 | 0.001 | 0.001 |

The spectrum of Sn in 1/THz, smoothed by a Gaussian of σ = 0.60 THz, up to 55.5 THz and without the empty rows:

| THz | Harmonic | 300 K | 575 K | 850 K | 1150 K | 1425 K |
| --- | --- | --- | --- | --- | --- | --- |
| 0.50 | 0.033 | 0.030 | 0.035 | 0.027 | 0.037 | 0.039 |
| 1.50 | 0.112 | 0.113 | 0.120 | 0.115 | 0.134 | 0.147 |
| 2.50 | 0.140 | 0.151 | 0.142 | 0.157 | 0.153 | 0.160 |
| 3.50 | 0.102 | 0.105 | 0.102 | 0.102 | 0.096 | 0.089 |
| 4.50 | 0.062 | 0.062 | 0.058 | 0.056 | 0.054 | 0.051 |
| 5.50 | 0.060 | 0.054 | 0.052 | 0.058 | 0.054 | 0.048 |
| 6.50 | 0.052 | 0.059 | 0.060 | 0.062 | 0.062 | 0.062 |
| 7.50 | 0.086 | 0.100 | 0.096 | 0.095 | 0.091 | 0.091 |
| 8.50 | 0.116 | 0.103 | 0.097 | 0.090 | 0.084 | 0.080 |
| 9.50 | 0.061 | 0.049 | 0.049 | 0.046 | 0.045 | 0.042 |
| 10.50 | 0.006 | 0.010 | 0.013 | 0.015 | 0.016 | 0.017 |
| 11.50 | 0.000 | 0.003 | 0.006 | 0.008 | 0.009 | 0.010 |
| 12.50 | 0.000 | 0.002 | 0.004 | 0.006 | 0.008 | 0.010 |
| 13.50 | 0.000 | 0.002 | 0.004 | 0.007 | 0.010 | 0.013 |
| 14.50 | 0.002 | 0.005 | 0.009 | 0.014 | 0.019 | 0.022 |
| 15.50 | 0.008 | 0.016 | 0.027 | 0.034 | 0.035 | 0.032 |
| 16.50 | 0.046 | 0.050 | 0.053 | 0.044 | 0.035 | 0.029 |
| 17.50 | 0.060 | 0.041 | 0.035 | 0.028 | 0.024 | 0.021 |
| 18.50 | 0.027 | 0.025 | 0.021 | 0.017 | 0.014 | 0.012 |
| 19.50 | 0.017 | 0.012 | 0.009 | 0.007 | 0.006 | 0.006 |
| 20.50 | 0.002 | 0.002 | 0.003 | 0.003 | 0.003 | 0.003 |
| 21.50 | 0.000 | 0.001 | 0.001 | 0.002 | 0.002 | 0.002 |
| 22.50 | 0.000 | 0.001 | 0.001 | 0.001 | 0.001 | 0.002 |
| 23.50 | 0.000 | 0.000 | 0.001 | 0.001 | 0.001 | 0.001 |
| 24.50 | 0.000 | 0.000 | 0.000 | 0.001 | 0.001 | 0.001 |
| 25.50 | 0.000 | 0.000 | 0.000 | 0.000 | 0.001 | 0.001 |
| 26.50 | 0.000 | 0.000 | 0.000 | 0.000 | 0.001 | 0.001 |
| 27.50 | 0.000 | 0.000 | 0.000 | 0.000 | 0.001 | 0.001 |
| 28.50 | 0.000 | 0.000 | 0.000 | 0.001 | 0.001 | 0.001 |
| 29.50 | 0.000 | 0.000 | 0.000 | 0.001 | 0.001 | 0.001 |

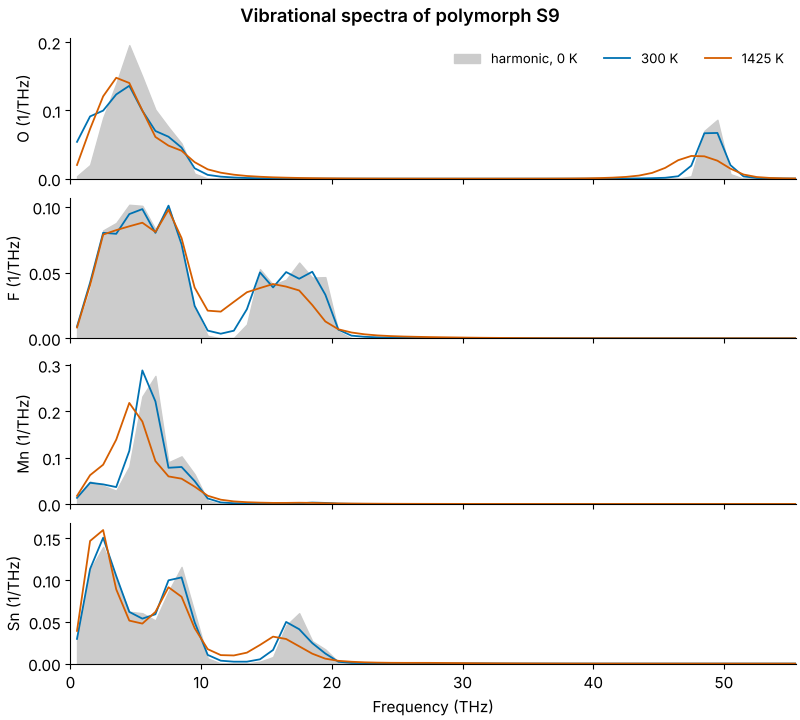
Each element's vibrational spectrum in polymorph S9, from its velocities at 300 and 1425 K, over the harmonic spectrum of the same box at 0 K (grey). Each curve has an area of 1.

Each element's mean frequency is the first moment of its spectrum before smoothing, from 0.2 THz to a quarter above the highest harmonic mode. Broad tails count in it, so it can rise while the peaks fall. The table has it in THz, with the error from the scatter between parts of the run, and its change from the harmonic one.

| Element | Harmonic | 300 K | 575 K | 850 K | 1150 K | 1425 K |
| --- | --- | --- | --- | --- | --- | --- |
| O | 12.36 | 12.62 ± 0.14 (+2.1%) | 12.09 ± 0.11 (−2.2%) | 12.66 ± 0.12 (+2.5%) | 10.57 ± 0.08 (−14.4%) | 12.58 ± 0.16 (+1.8%) |
| F | 8.87 | 8.92 ± 0.09 (+0.6%) | 8.90 ± 0.18 (+0.3%) | 8.83 ± 0.07 (−0.4%) | 8.83 ± 0.06 (−0.4%) | 8.77 ± 0.06 (−1.1%) |
| Mn | 6.13 | 6.00 ± 0.02 (−2.2%) | 5.88 ± 0.08 (−4.1%) | 5.78 ± 0.03 (−5.8%) | 5.55 ± 0.03 (−9.5%) | 5.40 ± 0.02 (−12.0%) |
| Sn | 6.95 | 6.88 ± 0.09 (−1.0%) | 6.95 ± 0.24 (+0.1%) | 6.91 ± 0.05 (−0.6%) | 6.73 ± 0.01 (−3.2%) | 6.60 ± 0.07 (−4.9%) |

In the runs beside the melt the potential warned, for 45% of the configurations, that its answers are less reliable.

## Ion migration in MnSnOF6, polymorph S9

Barriers to a vacancy's hops by the climbing-image nudged elastic band, in a learned interatomic potential that is given the cell's charge. It asks whether any ion moves easily enough to conduct. Only single vacancies are followed. Interstitials, the cost of making a vacancy, its trapping by dopants, grain boundaries and electronic conduction are left out, and the nuclei are classical. No run with vacancies was made. No barrier was checked in DFT.

### The cell

The hops below are between the numbered atoms of the cell as the potential relaxed it.

Relaxed again in the learned potential, the cell has 36 atoms, with a = 8.104, b = 8.110 and c = 8.110 Å, α = 90.0°, β = 90.0° and γ = 90.0°. Its volume is 14.808 Å³ per atom, 0.2% less than in r²SCAN+rVV10. This is the smallest cell with its shortest edges, and all directions below refer to it.

(This table is printed above, under “Molecular dynamics of MnSnOF6, polymorph S9”.)

### Hops of an F vacancy

Taking out one F ion leaves a cell of charge +1, by the nominal charges, and that was given to the potential. The box was 2×2×2 cells, with 288 sites and a width of 16.2 Å. All energies are differences at one charge. In P4_2/nnm the cell's 24 F sites are of 2 kinds, with 50 distinct hops of up to 6.5 Å. The shortest, and any others needed to join the sites, were calculated, 9 in all. A longer hop, or a way through another element's sites, can be easier, so the barriers below are upper bounds in that respect.

For each hop both ends were relaxed, and a band of seven images between them was relaxed with its highest image climbing to the saddle, until no nudged force was over 0.03 eV/Å. Each band follows, with the moving ion's fractional coordinates. Energies are measured from the lowest point of all the bands, which is the vacancy's lowest form and can lie between two sites. A band can settle on a ridge or fail to converge, so those that failed, and those within 0.25 eV of the highest crossing, were tried twice more from other starts. The lowest is kept.

Hop 4 takes the ion from the site of atom 18 in cell [0 0 0] to that of atom 6. At the highest image its neighbours are Sn at 1.89, O at 2.40, F at 2.55, F at 2.79, F at 3.05, F at 3.05 Å. The tries that converged had saddles at 0.625, 0.625 and 0.625 eV.

| Path (Å) | x | y | z | Energy (eV) |
| --- | --- | --- | --- | --- |
| 0.00 | 0.721 | 0.280 | 1.004 | 0.491 |
| 1.00 | 0.734 | 0.281 | 0.995 | 0.087 |
| 2.00 | 0.726 | 0.255 | 0.985 | 0.201 |
| 2.98 | 0.703 | 0.188 | 0.962 | 0.389 |
| 3.94 | 0.688 | 0.103 | 0.897 | 0.625 |
| 4.72 | 0.699 | 0.048 | 0.829 | 0.460 |
| 5.49 | 0.717 | 0.020 | 0.769 | 0.248 |
| 6.27 | 0.728 | 0.012 | 0.739 | 0.154 |
| 7.04 | 0.737 | 0.007 | 0.721 | 0.008 |

Hop 5 takes the ion from the site of atom 7 in cell [0 −1 0] to that of atom 6. At the highest image its neighbours are Mn at 1.94, F at 2.83, F at 2.86, F at 2.89, F at 2.89, O at 3.05 Å. The tries that converged had saddles at 1.531, 1.528 and 1.530 eV.

| Path (Å) | x | y | z | Energy (eV) |
| --- | --- | --- | --- | --- |
| 0.00 | 0.769 | -0.235 | 0.496 | 0.487 |
| 0.90 | 0.769 | -0.234 | 0.495 | 0.119 |
| 1.80 | 0.764 | -0.212 | 0.500 | 0.198 |
| 2.70 | 0.754 | -0.159 | 0.519 | 0.618 |
| 3.60 | 0.751 | -0.093 | 0.588 | 1.528 |
| 4.22 | 0.751 | -0.042 | 0.635 | 1.017 |
| 4.85 | 0.745 | -0.009 | 0.687 | 0.279 |
| 5.49 | 0.739 | -0.003 | 0.709 | 0.077 |
| 6.13 | 0.732 | 0.004 | 0.730 | 0.000 |

Hop 7 takes the ion from the site of atom 9 in cell [1 −1 0] to that of atom 6. At the highest image its neighbours are Mn at 1.95, O at 2.51, O at 2.65, F at 2.71, F at 2.82, F at 3.00 Å. The tries that converged had saddles at 1.723, 1.730 and 1.727 eV.

| Path (Å) | x | y | z | Energy (eV) |
| --- | --- | --- | --- | --- |
| 0.00 | 1.005 | -0.244 | 0.756 | 0.003 |
| 0.80 | 1.000 | -0.228 | 0.752 | 0.152 |
| 1.60 | 0.996 | -0.204 | 0.751 | 0.269 |
| 2.40 | 0.973 | -0.145 | 0.738 | 0.808 |
| 3.20 | 0.909 | -0.085 | 0.730 | 1.723 |
| 3.95 | 0.848 | -0.027 | 0.734 | 0.924 |
| 4.72 | 0.785 | -0.005 | 0.742 | 0.398 |
| 5.50 | 0.771 | -0.003 | 0.744 | 0.638 |
| 6.27 | 0.738 | 0.003 | 0.742 | 0.557 |

Hop 8 takes the ion from the site of atom 10 in cell [0 −1 1] to that of atom 6. At the highest image its neighbours are Mn at 1.94, O at 2.41, F at 2.74, F at 2.95, F at 2.96, F at 2.97 Å.

| Path (Å) | x | y | z | Energy (eV) |
| --- | --- | --- | --- | --- |
| 0.00 | 0.722 | -0.259 | 1.005 | 0.491 |
| 0.90 | 0.717 | -0.217 | 0.997 | 0.668 |
| 1.79 | 0.709 | -0.163 | 0.977 | 0.766 |
| 2.67 | 0.697 | -0.094 | 0.907 | 1.794 |
| 3.35 | 0.705 | -0.039 | 0.855 | 1.126 |
| 4.04 | 0.714 | -0.008 | 0.795 | 0.381 |
| 4.73 | 0.717 | -0.001 | 0.759 | 0.226 |
| 5.41 | 0.719 | 0.002 | 0.745 | 0.140 |
| 6.08 | 0.726 | 0.005 | 0.736 | 0.005 |

A hop's forward barrier is its saddle less its start, and its backward one the saddle less its end. The last column is the furthest that any other atom ends from where it began, which is large when the hop rearranges its surroundings.

| Hop | Length (Å) | Start (eV) | Saddle (eV) | End (eV) | Forward (eV) | Back (eV) | Steps | Others move (Å) |
| --- | --- | --- | --- | --- | --- | --- | --- | --- |
| 1 | 2.72 | did not converge |  |  |  |  |  |  |
| 2 | 2.72 | did not converge |  |  |  |  |  |  |
| 3 | 2.82 | did not converge |  |  |  |  |  |  |
| 4 | 2.82 | 0.491 | 0.625 | 0.008 | 0.135 | 0.617 | 280 | 1.07 |
| 5 | 2.94 | 0.487 | 1.528 | 0.000 | 1.040 | 1.528 | 191 | 1.21 |
| 6 | 2.94 | did not converge |  |  |  |  |  |  |
| 7 | 3.04 | 0.003 | 1.723 | 0.557 | 1.721 | 1.167 | 148 | 1.26 |
| 8 | 3.05 | 0.491 | 1.794 | 0.005 | 1.303 | 1.789 | 134 | 1.19 |
| 9 | 3.66 | did not converge |  |  |  |  |  |  |

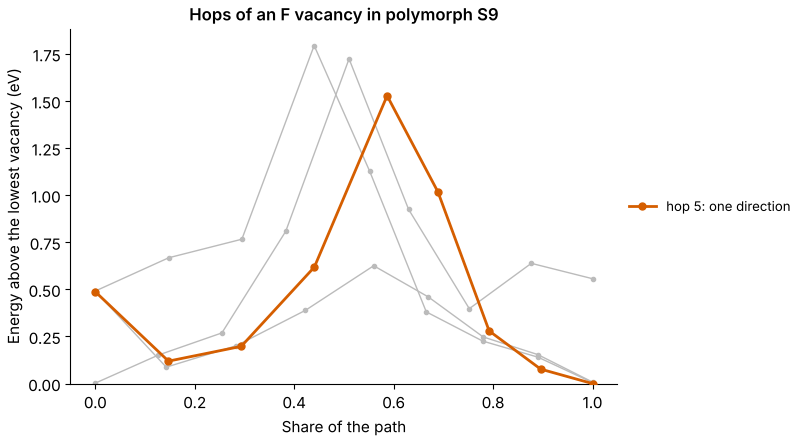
The energy along 4 hops of an F vacancy in polymorph S9, with a point for each image of the band. The coloured ones are those that first open a way across the crystal.

The ends also give a vacancy's energy on each kind of site. Where the lowest and highest differ, the vacancy can relax in more than one way.

| Atoms | Lowest end (eV) | Highest end (eV) |
| --- | --- | --- |
| 5, 6, 7, 10, 11, 14, 15, 16, 17, 18, 19, 22, 24, 25, 26 and 27 | 0.000 | 0.491 |
| 8, 9, 12, 13, 20, 21, 23 and 28 | 0.557 | 0.557 |

An easy hop may only rattle a vacancy between two sites. So the hops and their copies under the symmetry were added in order of their saddles, until they joined a site to its own image in another cell. That saddle, measured from the lowest vacancy, is the barrier to crossing the crystal.

| Crosses | Barrier (eV) | Set by hop |
| --- | --- | --- |
| along [0 1 1] | 1.528 | 5 |

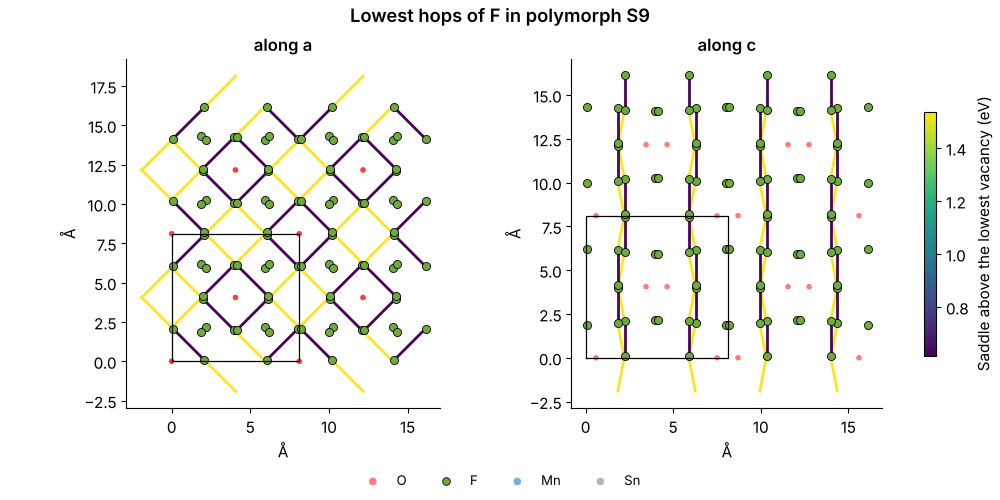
The F sites of polymorph S9 (outlined) and the hops between them whose saddles lie at most 1.53 eV above the lowest vacancy, drawn as straight lines and coloured by that height. They cross the crystal along [0 1 1]. The black outline is the smallest cell (a, b, c = 8.10, 8.11, 8.11 Å; α, β, γ = 90°, 90°, 90°), whose axes needn't be the conventional cell's. Hops that overlap in projection may lie at different depths.

An F vacancy crosses the crystal along [0 1 1] over 1.53 eV. The barrier in another direction isn't known, as the bands that would join the sites that way did not converge. Of the 9 bands, 5 did not converge and are left out, so an easier way may exist.

With no vacancies put in, no diffusion of F through the framework was resolved in 40 ps at up to 1425 K.

No run with vacancies was made.

In the bands of F the potential warned, for 2% of the configurations, that its answers are less reliable.

